# Simulated properties of TlPd2Cl5, polymorph S7

The nominal charges in TlPd2Cl5 are Tl +1, Pd +2 and Cl -1. A structure search gave the polymorphs and their orderings their names. “The learned potential” is the interatomic potential of that search. Our DFT code, like VASP, is a plane-wave DFT code. These logs supplement a report on the compound, whose other calculations supply the inputs that aren't derived here.

S7, an ordered state, as relaxed in r²SCAN+rVV10 with no U, in fractional coordinates:
P21; a 4.708, b 22.725, c 7.759, α 90.0, β 105.9, γ 90.0
Tl 2a 0.907 0.677 0.976
Tl 2a 0.905 0.809 0.477
Pd 2a 0.660 0.860 0.967
Pd 2a 0.501 0.493 0.249
Pd 2a 0.501 0.493 0.749
Pd 2a 0.661 0.626 0.465
Cl 2a 0.838 0.930 0.185
Cl 2a 0.244 0.916 0.832
Cl 2a 0.245 0.570 0.330
Cl 2a 0.839 0.556 0.683
Cl 2a 0.534 0.937 0.507
Cl 2a 0.535 0.548 0.005
Cl 2a 0.526 0.699 0.252
Cl 2a 0.075 0.680 0.603
Cl 2a 0.074 0.806 0.104
Cl 2a 0.525 0.787 0.754
Tl has 8 Cl at 3.12–3.69 Å; Pd has 4 Cl at 2.30–2.33 Å.
By those neighbours, the Tl polyhedra share corners and edges with one another and form sheets; the Pd polyhedra share corners with one another and form chains. All the bonds between cations and anions together form a three-dimensional network.

A calculation below may use another cell or other axes, or relax the structure again.

## Magnetism of TlPd2Cl5, polymorph S7

These runs look for the magnetic ground state. They fix a Hubbard U, try several fillings of the open shells, and go on to compare spin orders where there are any to compare.

Starting structure, polymorph S7, as r²SCAN+rVV10 relaxed it
atoms  volume (Å³ an atom)
32     24.946

Our DFT code, linear response in r²SCAN+U, polymorph S7, in a first state, with U in = Pd 4.0 eV, cell repeated 2×1×1
Crystal: 64 atoms, lattice volume = 1596.557 Å³
Pd (atom 20 and its equivalents): n₀ = 8.9847, χ₀ = -0.1606 eV⁻¹, χ = -0.0956 eV⁻¹, U = 4.234 eV
Pd (atom 21 and its equivalents): n₀ = 8.9931, χ₀ = -0.1639 eV⁻¹, χ = -0.0972 eV⁻¹, U = 4.184 eV
Pd (atom 22 and its equivalents): n₀ = 8.9767, χ₀ = -0.1649 eV⁻¹, χ = -0.0973 eV⁻¹, U = 4.212 eV
Pd (atom 23 and its equivalents): n₀ = 8.9847, χ₀ = -0.1606 eV⁻¹, χ = -0.0956 eV⁻¹, U = 4.234 eV

U by element, polymorph S7. The U used comes from the state before the last search, as the mean over that element's sites, and the last column is how far it moves when recalculated in that search's lowest state
element  U used (eV)  from             change (eV)
Pd       4.22         linear response  no usable value

Occupation-matrix control in r²SCAN+U, polymorph S7, Pd with 8 electrons: 12 of 12 starts converged, and the lowest 10 end within 1 meV an ion of each other
above lowest (eV an ion)  gap (eV)  moments (μB)
0.0000                    1.64      Pd |m| 0.00 to 0.00

Our DFT code, U-ramping in r²SCAN+U, polymorph S7 (some columns)
ramp step   1: up U = 0.0000 eV  F+E_penalty+E_count = -123416.31380230 eV  (n_scf = 20, accepted)
ramp step   2: up U = 0.2500 eV  F+E_penalty+E_count = -123415.67948990 eV  (n_scf = 10, accepted)
ramp step   3: up U = 0.5000 eV  F+E_penalty+E_count = -123415.04958004 eV  (n_scf = 10, accepted)
ramp step   4: up U = 1.0000 eV  F+E_penalty+E_count = -123413.80193050 eV  (n_scf = 11, accepted)
ramp step   5: up U = 1.5000 eV  F+E_penalty+E_count = -123412.56897331 eV  (n_scf = 10, accepted)
ramp step   6: up U = 2.2500 eV  F+E_penalty+E_count = -123410.74364995 eV  (n_scf = 11, accepted)
ramp step   7: up U = 3.0000 eV  F+E_penalty+E_count = -123408.94339551 eV  (n_scf = 10, accepted)
ramp step   8: up U = 3.7500 eV  F+E_penalty+E_count = -123407.16469479 eV  (n_scf = 10, accepted)
ramp step   9: up U = 4.2200 eV  F+E_penalty+E_count = -123406.05975157 eV  (n_scf = 9, accepted)

The routes to the ground state at that U, polymorph S7. Each is named for its start, which the run is free to leave. The fillings tried have the nominal charge's count of electrons, or one within an electron of it. Where none of them beat the state that the search began with, an element's lowest filling is that state's
route                          E (eV)         gap (eV)  moments (μB)
lowest of all                  -123406.05975  1.64      Pd -0.00,+0.00,-0.00,-0.00,-0.00,-0.00,+0.00,-0.00
each element's lowest filling  -123406.05974  1.64      Pd +0.00,+0.00,+0.00,+0.00,+0.00,+0.00,+0.00,+0.00
Our code's search              -123406.05975  1.64      Pd +0.00,+0.00,+0.00,+0.00,+0.00,+0.00,+0.00,+0.00
U-ramping                      -123406.05975  1.64      Pd -0.00,+0.00,-0.00,-0.00,-0.00,-0.00,+0.00,-0.00

### Limits

An order is the lowest only among the collinear ones that were tried, and on the one state of the open shells that they started from. Any temperature is for classical spins with fitted couplings. For an open f shell that isn't half filled, those leave out the shell's large anisotropy, and the temperature is no prediction.

## Charges and bonding of TlPd2Cl5 in polymorph S7

It is one ordered structure, in space group P21.

Bader's analysis divides space at the surfaces across which the electron density has no gradient, so that each nucleus has a basin. The basins were found in the density of all electrons, rebuilt from the projector-augmented waves, with the weights of Yu and Trinkle in critic2. The smooth valence density was then added up in them, since a grid can't resolve the cusps at the nuclei.

The cell has 32 atoms, and these vectors in Å, which fix the axes x, y and z and all fractional coordinates: a₁ = (-4.7079, 0.0000, -0.0157); a₂ = (2.1516, 0.0000, -7.4544); a₃ = (0.0000, -22.7246, 0.0000). The density is that of r²SCAN+rVV10 in VASP at 600 eV, on a 4×3×1 mesh of k-points, and is tabulated on a grid of 72×120×360 points.

```
       N       E                     dE             d eps       ncg     rms          rms(c)
DAV:   1    -0.520131432575E+03   -0.52013E+03   -0.66860E+00  3556   0.123E+01    0.331E+00
DAV:   2    -0.520172318311E+03   -0.40886E-01   -0.57016E-01  5048   0.428E+00    0.291E+00
DAV:   3    -0.520176062034E+03   -0.37437E-02   -0.31814E-02  5074   0.106E+00    0.206E+00
DAV:   4    -0.520181216259E+03   -0.51542E-02   -0.11087E-02  4736   0.862E-01    0.519E-01
DAV:   5    -0.520180963514E+03    0.25275E-03   -0.30361E-03  4760   0.482E-01    0.159E-01
DAV:   6    -0.520181032691E+03   -0.69176E-04   -0.91014E-04  4864   0.117E-01    0.804E-02
DAV:   7    -0.520181035165E+03   -0.24747E-05   -0.51385E-05  3000   0.560E-02
   1 F= -.52018104E+03 E0= -.52018104E+03  d E =-.231290E-13
```

This is critic2's table, with the atoms in order of atomic number. Volumes are in bohr³, each of 0.14818 Å³. The last column has the valence electrons in each basin, and the columns cp, ncp and mult, which label the sites, aren't used. Nor are Pop and Lap, the sums of the whole density and its Laplacian, which the cusps spoil.

```
* Integrated atomic properties
# Integrable properties 1 to 4
# Id   cp   ncp   Name  Z   mult     Volume            Pop             Lap          electrons
  1    1    1      Cl   17  --   1.60351505E+02  1.72092943E+01  9.62630612E-02  7.37706300E+00
  2    2    2      Cl   17  --   1.65420331E+02  1.70306797E+01 -1.88734176E-01  7.37943083E+00
  3    3    3      Cl   17  --   1.65425680E+02  1.72067957E+01  4.01354899E-01  7.37964313E+00
  4    4    4      Cl   17  --   1.60400333E+02  1.72477080E+01 -1.98594983E-01  7.37696295E+00
  5    5    5      Cl   17  --   1.74337255E+02  1.69343421E+01  7.17373509E-02  7.37877915E+00
  6    6    6      Cl   17  --   1.74342743E+02  1.69139209E+01  7.69063654E-02  7.37880870E+00
  7    7    7      Cl   17  --   1.90538181E+02  1.72118847E+01  1.43262069E+00  7.51134270E+00
  8    8    8      Cl   17  --   1.90164277E+02  1.71384437E+01  1.08281369E+00  7.49447426E+00
  9    9    9      Cl   17  --   1.90015712E+02  1.72092859E+01 -1.79274094E+00  7.49436014E+00
  10   10   10     Cl   17  --   1.90734061E+02  1.70974935E+01 -2.27438947E-01  7.51176436E+00
  11   11   2      Cl   17  --   1.65420331E+02  1.70306797E+01 -1.88734176E-01  7.37943083E+00
  12   12   1      Cl   17  --   1.60351505E+02  1.72092943E+01  9.62630612E-02  7.37706300E+00
  13   13   4      Cl   17  --   1.60400333E+02  1.72477080E+01 -1.98594983E-01  7.37696295E+00
  14   14   3      Cl   17  --   1.65425680E+02  1.72067957E+01  4.01354899E-01  7.37964313E+00
  15   15   5      Cl   17  --   1.74337255E+02  1.69343421E+01  7.17373506E-02  7.37877915E+00
  16   16   6      Cl   17  --   1.74342743E+02  1.69139209E+01  7.69063655E-02  7.37880870E+00
  17   17   8      Cl   17  --   1.90164277E+02  1.71384437E+01  1.08281369E+00  7.49447426E+00
  18   18   7      Cl   17  --   1.90538181E+02  1.72118847E+01  1.43262069E+00  7.51134270E+00
  19   19   10     Cl   17  --   1.90734061E+02  1.70974935E+01 -2.27438947E-01  7.51176436E+00
  20   20   9      Cl   17  --   1.90015712E+02  1.72092859E+01 -1.79274094E+00  7.49436014E+00
  21   21   11     Pd   46  --   1.24699146E+02  4.36502908E+01 -9.19560309E-02  1.73149161E+01
  22   22   12     Pd   46  --   1.30074350E+02  4.41928729E+01  2.73713219E-02  1.73243655E+01
  23   23   13     Pd   46  --   1.23085740E+02  4.41473555E+01 -5.02076506E-02  1.72934503E+01
  24   24   14     Pd   46  --   1.24767751E+02  4.36778203E+01 -1.82012301E-01  1.73150278E+01
  25   25   11     Pd   46  --   1.24699146E+02  4.36502908E+01 -9.19560309E-02  1.73149161E+01
  26   26   13     Pd   46  --   1.23085740E+02  4.41473555E+01 -5.02076506E-02  1.72934503E+01
  27   27   12     Pd   46  --   1.30074350E+02  4.41928729E+01  2.73713218E-02  1.73243655E+01
  28   28   14     Pd   46  --   1.24767751E+02  4.36778203E+01 -1.82012301E-01  1.73150278E+01
  29   29   15     Tl   81  --   2.14577643E+02  7.97575792E+01 -2.35791033E+00  1.42347581E+01
  30   30   16     Tl   81  --   2.14593829E+02  8.73524395E+01  1.90052799E+00  1.42348553E+01
  31   31   15     Tl   81  --   2.14577643E+02  7.97575792E+01 -2.35791033E+00  1.42347581E+01
  32   32   16     Tl   81  --   2.14593829E+02  8.73524395E+01  1.90052799E+00  1.42348553E+01
------------------------------------------------------------------------------------------------
  Sum                            5.38705708E+03  1.02795641E+03 -2.15938378E-11  3.44000005E+02
```

critic2 took 8.8 s, reading the grids included, with 16 threads (AMD EPYC).

The basins hold 344.000 of the cell's 344 valence electrons, and fill 798.28 of its 798.28 Å³. An atom's charge is the valence count that the calculation gives it, less the electrons N in its basin. Its radius is that of a sphere of the basin's volume.

| Site | Atoms | Fractional position | Valence | N | Charge (e) | Volume (Å³) | Radius (Å) |
| --- | --- | --- | --- | --- | --- | --- | --- |
| Tl1 | 2 | 0.093 0.024 0.823 | 15 | 14.235 | +0.765 | 31.80 | 1.97 |
| Tl2 | 2 | 0.095 0.523 0.691 | 15 | 14.235 | +0.765 | 31.80 | 1.97 |
| Pd1 | 2 | 0.340 0.033 0.640 | 18 | 17.315 | +0.685 | 18.48 | 1.64 |
| Pd2 | 2 | 0.499 0.751 0.007 | 18 | 17.324 | +0.676 | 19.27 | 1.66 |
| Pd3 | 2 | 0.499 0.251 0.007 | 18 | 17.294 | +0.706 | 18.24 | 1.63 |
| Pd4 | 2 | 0.339 0.535 0.874 | 18 | 17.315 | +0.685 | 18.49 | 1.64 |
| Cl1 | 2 | 0.162 0.815 0.570 | 7 | 7.377 | -0.377 | 23.76 | 1.78 |
| Cl2 | 2 | 0.756 0.168 0.584 | 7 | 7.379 | -0.379 | 24.51 | 1.80 |
| Cl3 | 2 | 0.755 0.670 0.930 | 7 | 7.380 | -0.380 | 24.51 | 1.80 |
| Cl4 | 2 | 0.161 0.317 0.944 | 7 | 7.377 | -0.377 | 23.77 | 1.78 |
| Cl5 | 2 | 0.466 0.493 0.563 | 7 | 7.379 | -0.379 | 25.83 | 1.83 |
| Cl6 | 2 | 0.465 0.995 0.952 | 7 | 7.379 | -0.379 | 25.83 | 1.83 |
| Cl7 | 2 | 0.474 0.748 0.801 | 7 | 7.511 | -0.511 | 28.23 | 1.89 |
| Cl8 | 2 | 0.925 0.397 0.820 | 7 | 7.495 | -0.495 | 28.18 | 1.89 |
| Cl9 | 2 | 0.926 0.896 0.694 | 7 | 7.494 | -0.494 | 28.16 | 1.89 |
| Cl10 | 2 | 0.475 0.246 0.713 | 7 | 7.512 | -0.512 | 28.26 | 1.89 |

For an error bar the charges were found again in r²SCAN with lighter settings: 500 eV, a 3×2×1 mesh, a grid of 60×96×270 points and no rVV10.

```
* Integrated atomic properties
# Integrable properties 1 to 4
# Id   cp   ncp   Name  Z   mult     Volume            Pop             Lap          electrons
  1    1    1      Cl   17  --   1.60194116E+02  1.73637013E+01 -1.33172108E-01  7.37795498E+00
  2    2    2      Cl   17  --   1.65754413E+02  1.73290438E+01 -1.21067992E+00  7.38212666E+00
  3    3    3      Cl   17  --   1.65760009E+02  1.77423678E+01  4.58306248E-01  7.38234991E+00
  4    4    4      Cl   17  --   1.60244633E+02  1.68676748E+01 -3.93820070E-01  7.37786308E+00
  5    5    5      Cl   17  --   1.74255273E+02  1.77233042E+01  6.23947489E-01  7.38043103E+00
  6    6    6      Cl   17  --   1.74263386E+02  1.73084227E+01  5.76634961E-01  7.38047673E+00
  7    7    7      Cl   17  --   1.90661974E+02  1.67573385E+01 -2.27686782E-01  7.51399170E+00
  8    8    8      Cl   17  --   1.90239349E+02  1.67313005E+01  7.31585220E-02  7.49740644E+00
  9    9    9      Cl   17  --   1.90097280E+02  1.69117011E+01 -1.54838895E-01  7.49730697E+00
  10   10   10     Cl   17  --   1.90862121E+02  1.66285672E+01  3.59709170E-01  7.51441717E+00
  11   11   2      Cl   17  --   1.65754413E+02  1.73290438E+01 -1.21067992E+00  7.38212666E+00
  12   12   1      Cl   17  --   1.60194116E+02  1.73637013E+01 -1.33172107E-01  7.37795498E+00
  13   13   4      Cl   17  --   1.60244633E+02  1.68676748E+01 -3.93820069E-01  7.37786308E+00
  14   14   3      Cl   17  --   1.65760009E+02  1.77423678E+01  4.58306247E-01  7.38234991E+00
  15   15   5      Cl   17  --   1.74255273E+02  1.77233042E+01  6.23947489E-01  7.38043103E+00
  16   16   6      Cl   17  --   1.74263386E+02  1.73084227E+01  5.76634961E-01  7.38047673E+00
  17   17   8      Cl   17  --   1.90239349E+02  1.67313005E+01  7.31585205E-02  7.49740644E+00
  18   18   7      Cl   17  --   1.90661974E+02  1.67573385E+01 -2.27686781E-01  7.51399170E+00
  19   19   10     Cl   17  --   1.90862121E+02  1.66285672E+01  3.59709170E-01  7.51441717E+00
  20   20   9      Cl   17  --   1.90097280E+02  1.69117011E+01 -1.54838898E-01  7.49730697E+00
  21   21   11     Pd   46  --   1.24717774E+02  4.42793806E+01  5.67419679E-02  1.73117344E+01
  22   22   12     Pd   46  --   1.29679159E+02  8.32978415E+01 -1.71462722E-01  1.73199929E+01
  23   23   13     Pd   46  --   1.23318621E+02  8.20514160E+01 -1.81913004E-01  1.72902461E+01
  24   24   14     Pd   46  --   1.24787246E+02  4.41393341E+01  2.38769051E-01  1.73118545E+01
  25   25   11     Pd   46  --   1.24717774E+02  4.42793806E+01  5.67419684E-02  1.73117344E+01
  26   26   13     Pd   46  --   1.23318621E+02  8.20514160E+01 -1.81913004E-01  1.72902461E+01
  27   27   12     Pd   46  --   1.29679159E+02  8.32978415E+01 -1.71462722E-01  1.73199929E+01
  28   28   14     Pd   46  --   1.24787246E+02  4.41393341E+01  2.38769050E-01  1.73118545E+01
  29   29   15     Tl   81  --   2.14339813E+02  7.32733408E+01  3.26750250E-01  1.42308848E+01
  30   30   16     Tl   81  --   2.14353371E+02  7.37177763E+01 -2.40444160E-01  1.42309640E+01
  31   31   15     Tl   81  --   2.14339813E+02  7.32733408E+01  3.26750252E-01  1.42308848E+01
  32   32   16     Tl   81  --   2.14353371E+02  7.37177763E+01 -2.40444160E-01  1.42309640E+01
------------------------------------------------------------------------------------------------
  Sum                            5.38705708E+03  1.14424502E+03 -3.81536192E-11  3.44000003E+02
```

critic2 took 4.6 s, reading the grids included, with 16 threads (Intel(R) Xeon(R) Processor @ 2.80GHz).

Then they were found with those settings in the hybrid HSE06.

```
       N       E                     dE             d eps       ncg     rms          rms(c)
DAV:   1    -0.111469871347E+03   -0.11147E+03   -0.48796E+00  1948   0.135E+01    0.480E+00
DAV:   2    -0.111636800553E+03   -0.16693E+00   -0.10806E+00  2784   0.468E+00    0.389E+00
DAV:   3    -0.111638980747E+03   -0.21802E-02   -0.66766E-02  2368   0.109E+00    0.335E+00
DAV:   4    -0.111632599543E+03    0.63812E-02   -0.11771E-02  1988   0.649E-01    0.254E+00
DAV:   5    -0.111629015934E+03    0.35836E-02   -0.27141E-03  1028   0.391E-01    0.194E+00
DAV:   6    -0.111627450878E+03    0.15651E-02   -0.42129E-03  1320   0.259E-01    0.147E+00
DAV:   7    -0.111626762021E+03    0.68886E-03   -0.10128E-03   860   0.228E-01    0.110E+00
DAV:   8    -0.111626411347E+03    0.35067E-03   -0.92928E-04   772   0.213E-01    0.823E-01
DAV:   9    -0.111626264125E+03    0.14722E-03   -0.72629E-04   768   0.206E-01    0.616E-01
DAV:  10    -0.111626213451E+03    0.50673E-04   -0.62690E-04   760   0.180E-01    0.459E-01
DAV:  11    -0.111626212916E+03    0.53507E-06   -0.53626E-04   756   0.180E-01    0.341E-01
DAV:  12    -0.111626235179E+03   -0.22263E-04   -0.46850E-04   748   0.155E-01    0.252E-01
DAV:  13    -0.111626264986E+03   -0.29807E-04   -0.38419E-04   740   0.154E-01    0.186E-01
DAV:  14    -0.111626294754E+03   -0.29768E-04   -0.31931E-04   736   0.130E-01
   1 F= -.11162629E+03 E0= -.11162629E+03  d E =-.512986E-17
```

```
* Integrated atomic properties
# Integrable properties 1 to 4
# Id   cp   ncp   Name  Z   mult     Volume            Pop             Lap          electrons
  1    1    1      Cl   17  --   1.60534188E+02  1.73737688E+01 -1.35885597E-01  7.38799356E+00
  2    2    2      Cl   17  --   1.66167213E+02  1.73371790E+01 -1.10598975E+00  7.39032106E+00
  3    3    3      Cl   17  --   1.66173315E+02  1.77505225E+01  6.02785925E-01  7.39053888E+00
  4    4    4      Cl   17  --   1.60584069E+02  1.68777741E+01 -4.17854988E-01  7.38788945E+00
  5    5    5      Cl   17  --   1.74383886E+02  1.77277263E+01  5.47517198E-01  7.38521770E+00
  6    6    6      Cl   17  --   1.74391693E+02  1.73128816E+01  5.09819481E-01  7.38524181E+00
  7    7    7      Cl   17  --   1.91139241E+02  1.67707471E+01 -2.31061927E-01  7.52702189E+00
  8    8    8      Cl   17  --   1.90838090E+02  1.67440135E+01  1.57553889E-01  7.50978031E+00
  9    9    9      Cl   17  --   1.90694893E+02  1.69244250E+01 -2.75871292E-02  7.50970105E+00
  10   10   10     Cl   17  --   1.91341657E+02  1.66419743E+01  3.69588850E-01  7.52746234E+00
  11   11   2      Cl   17  --   1.66167214E+02  1.73371791E+01 -1.10598496E+00  7.39032104E+00
  12   12   1      Cl   17  --   1.60534187E+02  1.73737688E+01 -1.35886193E-01  7.38799353E+00
  13   13   4      Cl   17  --   1.60584070E+02  1.68777741E+01 -4.17854585E-01  7.38788942E+00
  14   14   3      Cl   17  --   1.66173316E+02  1.77505225E+01  6.02791264E-01  7.39053891E+00
  15   15   5      Cl   17  --   1.74383887E+02  1.77277264E+01  5.47516103E-01  7.38521774E+00
  16   16   6      Cl   17  --   1.74391697E+02  1.73128817E+01  5.09819315E-01  7.38524188E+00
  17   17   8      Cl   17  --   1.90838088E+02  1.67440136E+01  1.57553764E-01  7.50978018E+00
  18   18   7      Cl   17  --   1.91139240E+02  1.67707472E+01 -2.31061948E-01  7.52702183E+00
  19   19   10     Cl   17  --   1.91341655E+02  1.66419744E+01  3.69589273E-01  7.52746220E+00
  20   20   9      Cl   17  --   1.90694892E+02  1.69244251E+01 -2.75868589E-02  7.50970096E+00
  21   21   11     Pd   46  --   1.24204322E+02  4.42730313E+01  5.23668413E-02  1.73048351E+01
  22   22   12     Pd   46  --   1.28873766E+02  8.32778553E+01 -1.71569229E-01  1.72993140E+01
  23   23   13     Pd   46  --   1.22622183E+02  8.20353094E+01 -2.33277229E-01  1.72734060E+01
  24   24   14     Pd   46  --   1.24271859E+02  4.41330132E+01  1.75769164E-01  1.73049497E+01
  25   25   11     Pd   46  --   1.24204319E+02  4.42730309E+01  5.23672547E-02  1.73048351E+01
  26   26   13     Pd   46  --   1.22622180E+02  8.20353090E+01 -2.33277856E-01  1.72734060E+01
  27   27   12     Pd   46  --   1.28873768E+02  8.32778552E+01 -1.71569600E-01  1.72993140E+01
  28   28   14     Pd   46  --   1.24271858E+02  4.41330134E+01  1.75768635E-01  1.73049497E+01
  29   29   15     Tl   81  --   2.13647437E+02  7.32499275E+01  2.57372278E-01  1.42081146E+01
  30   30   16     Tl   81  --   2.13660733E+02  7.36943701E+01 -3.49551252E-01  1.42082143E+01
  31   31   15     Tl   81  --   2.13647434E+02  7.32499275E+01  2.57371821E-01  1.42081145E+01
  32   32   16     Tl   81  --   2.13660730E+02  7.36943700E+01 -3.49551955E-01  1.42082141E+01
------------------------------------------------------------------------------------------------
  Sum                            5.38705708E+03  1.14424904E+03 -1.93799421E-11  3.44000003E+02
```

The error bar is the root of the sum of the squares of the two changes in each element's mean. It covers the settings and the choice between these two functionals, and not the choice of how to divide space.

| Element | First run (e) | Lighter settings (e) | HSE06 (e) | ± |
| --- | --- | --- | --- | --- |
| Tl | +0.765 | +0.769 | +0.792 | 0.023 |
| Pd | +0.688 | +0.692 | +0.704 | 0.013 |
| Cl | -0.428 | -0.430 | -0.440 | 0.010 |

Hirshfeld's rule divides space otherwise. It shares the density at each point among the atoms in proportion to their free, neutral densities, and usually gives smaller charges. Here it was applied to the smooth valence density of the first run.

```
* Integrated atomic properties
# Integrable properties 1 to 4
# Id   cp   ncp   Name  Z   mult     Volume            Pop             Lap          electrons
  1    1    1      Cl   17  --   1.48129980E+02  1.70030700E+01  2.06416848E-03  7.17278595E+00
  2    2    2      Cl   17  --   1.53647525E+02  1.68248996E+01 -1.88321757E-02  7.17554334E+00
  3    3    3      Cl   17  --   1.53645108E+02  1.70008744E+01 -2.07128919E-02  7.17561267E+00
  4    4    4      Cl   17  --   1.48175681E+02  1.70415936E+01  1.73746021E-03  7.17279380E+00
  5    5    5      Cl   17  --   1.57245823E+02  1.67181069E+01 -5.51246548E-02  7.16440518E+00
  6    6    6      Cl   17  --   1.57244557E+02  1.66976589E+01 -5.48656540E-02  7.16440721E+00
  7    7    7      Cl   17  --   1.60196462E+02  1.69087467E+01 -4.79432366E-01  7.20922496E+00
  8    8    8      Cl   17  --   1.62782463E+02  1.68667019E+01 -3.93714794E-01  7.22376377E+00
  9    9    9      Cl   17  --   1.62702594E+02  1.69377083E+01 -3.94367742E-01  7.22381775E+00
  10   10   10     Cl   17  --   1.60261238E+02  1.67941061E+01 -4.78776114E-01  7.20940382E+00
  11   11   2      Cl   17  --   1.53647525E+02  1.68248996E+01 -1.88321757E-02  7.17554334E+00
  12   12   1      Cl   17  --   1.48129980E+02  1.70030700E+01  2.06416848E-03  7.17278595E+00
  13   13   4      Cl   17  --   1.48175681E+02  1.70415936E+01  1.73746019E-03  7.17279380E+00
  14   14   3      Cl   17  --   1.53645108E+02  1.70008744E+01 -2.07128919E-02  7.17561267E+00
  15   15   5      Cl   17  --   1.57245823E+02  1.67181069E+01 -5.51246548E-02  7.16440518E+00
  16   16   6      Cl   17  --   1.57244557E+02  1.66976589E+01 -5.48656540E-02  7.16440721E+00
  17   17   8      Cl   17  --   1.62782463E+02  1.68667019E+01 -3.93714794E-01  7.22376377E+00
  18   18   7      Cl   17  --   1.60196462E+02  1.69087467E+01 -4.79432366E-01  7.20922496E+00
  19   19   10     Cl   17  --   1.60261238E+02  1.67941061E+01 -4.78776114E-01  7.20940382E+00
  20   20   9      Cl   17  --   1.62702594E+02  1.69377083E+01 -3.94367742E-01  7.22381775E+00
  21   21   11     Pd   46  --   1.40525098E+02  4.39853383E+01 -2.61375963E-01  1.76463386E+01
  22   22   12     Pd   46  --   1.45890897E+02  4.45315933E+01 -1.90295301E-01  1.76595768E+01
  23   23   13     Pd   46  --   1.41599259E+02  4.44961794E+01 -1.72993951E-01  1.76386719E+01
  24   24   14     Pd   46  --   1.40584207E+02  4.40128155E+01 -2.60604870E-01  1.76463977E+01
  25   25   11     Pd   46  --   1.40525098E+02  4.39853383E+01 -2.61375963E-01  1.76463386E+01
  26   26   13     Pd   46  --   1.41599259E+02  4.44961794E+01 -1.72993951E-01  1.76386719E+01
  27   27   12     Pd   46  --   1.45890897E+02  4.45315933E+01 -1.90295301E-01  1.76595768E+01
  28   28   14     Pd   46  --   1.40584207E+02  4.40128155E+01 -2.60604870E-01  1.76463977E+01
  29   29   15     Tl   81  --   2.80422310E+02  8.02820018E+01  1.38890836E+00  1.47586062E+01
  30   30   16     Tl   81  --   2.80475336E+02  8.78768120E+01  1.38838649E+00  1.47586527E+01
  31   31   15     Tl   81  --   2.80422310E+02  8.02820018E+01  1.38890836E+00  1.47586062E+01
  32   32   16     Tl   81  --   2.80475336E+02  8.78768120E+01  1.38838649E+00  1.47586527E+01
------------------------------------------------------------------------------------------------
  Sum                            5.38705708E+03  1.02795641E+03  3.96424671E-10  3.44000005E+02
```

critic2 took 15.5 s, reading the grids included, with 16 threads (AMD EPYC).

| Element | Valence | Mean N | Hirshfeld charge (e) | Bader charge (e) |
| --- | --- | --- | --- | --- |
| Tl | 15 | 14.759 | +0.241 | +0.765 |
| Pd | 18 | 17.648 | +0.352 | +0.688 |
| Cl | 7 | 7.189 | -0.189 | -0.428 |

The nominal charges are oxidation states that were assumed with the composition, and not calculated, so they need not be this structure's. Against them the mean Bader charges are Tl +0.77 for +1 (77%), Pd +0.69 for +2 (34%) and Cl -0.43 for -1 (43%).

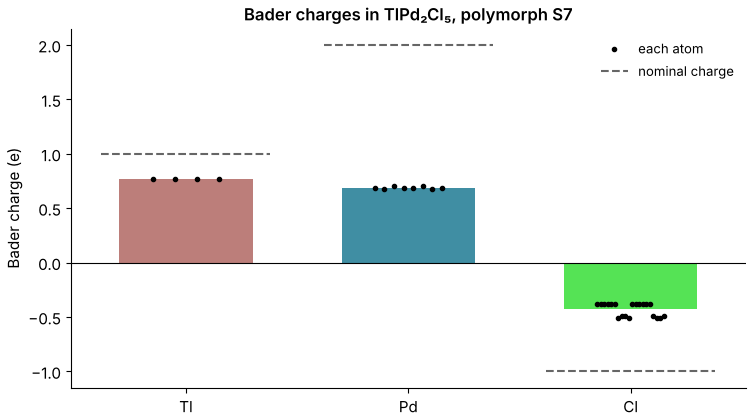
The Bader charge of each atom (dots) and each element's mean (bars), with the assumed nominal charges (dashed).

Neighbours are pairs with no third atom in the sphere that they span, and within 1.2 times either atom's nearest distance, with each distance scaled by the two covalent radii. A contact with under a fifth of the density of the densest one between the same elements is left out, as is one whose line dips twice. Along each pair's straight line the density of all electrons was interpolated, and its least value found. That lies close to the bond critical point of an unbent bond. It is low where closed shells touch, and higher where electrons are shared. Its place divides the distance into two radii.

| Pair | Distance (Å) | In the cell | Least density (e/Å³) | First radius (Å) | Second radius (Å) |
| --- | --- | --- | --- | --- | --- |
| Pd1–Cl10 | 2.296 | 2 | 0.623 | 1.10 | 1.19 |
| Pd4–Cl7 | 2.296 | 2 | 0.623 | 1.10 | 1.19 |
| Pd4–Cl8 | 2.297 | 2 | 0.628 | 1.10 | 1.19 |
| Pd1–Cl9 | 2.298 | 2 | 0.628 | 1.10 | 1.19 |
| Pd1–Cl1 | 2.304 | 2 | 0.602 | 1.11 | 1.20 |
| Pd4–Cl4 | 2.304 | 2 | 0.602 | 1.11 | 1.20 |
| Pd3–Cl1 | 2.306 | 2 | 0.608 | 1.11 | 1.20 |
| Pd3–Cl4 | 2.306 | 2 | 0.608 | 1.11 | 1.20 |
| Pd2–Cl3 | 2.310 | 2 | 0.606 | 1.11 | 1.20 |
| Pd2–Cl2 | 2.310 | 2 | 0.606 | 1.11 | 1.20 |
| Pd2–Cl6 | 2.316 | 2 | 0.591 | 1.11 | 1.20 |
| Pd2–Cl5 | 2.316 | 2 | 0.591 | 1.11 | 1.20 |
| Pd3–Cl5 | 2.319 | 2 | 0.589 | 1.11 | 1.21 |
| Pd3–Cl6 | 2.319 | 2 | 0.589 | 1.11 | 1.21 |
| Pd4–Cl3 | 2.329 | 2 | 0.571 | 1.12 | 1.21 |
| Pd1–Cl2 | 2.330 | 2 | 0.571 | 1.12 | 1.21 |
| Tl2–Cl8 | 3.124 | 2 | 0.135 | 1.56 | 1.56 |
| Tl1–Cl9 | 3.128 | 2 | 0.134 | 1.56 | 1.56 |
| Tl1–Cl7 | 3.149 | 2 | 0.128 | 1.57 | 1.57 |
| Tl2–Cl10 | 3.152 | 2 | 0.127 | 1.58 | 1.58 |
| Tl1–Cl7 | 3.190 | 2 | 0.120 | 1.59 | 1.59 |
| Tl2–Cl10 | 3.192 | 2 | 0.120 | 1.60 | 1.60 |
| Tl2–Cl9 | 3.198 | 2 | 0.120 | 1.60 | 1.60 |
| Tl1–Cl8 | 3.202 | 2 | 0.119 | 1.60 | 1.60 |
| Tl1–Cl10 | 3.281 | 2 | 0.099 | 1.64 | 1.64 |
| Tl2–Cl7 | 3.283 | 2 | 0.099 | 1.64 | 1.64 |
| Tl1–Cl6 | 3.448 | 2 | 0.071 | 1.76 | 1.69 |
| Tl2–Cl5 | 3.449 | 2 | 0.071 | 1.76 | 1.69 |
| Tl2–Cl1 | 3.521 | 2 | 0.065 | 1.76 | 1.76 |
| Tl1–Cl4 | 3.523 | 2 | 0.064 | 1.76 | 1.76 |
| Tl1–Cl3 | 3.692 | 2 | 0.046 | 1.85 | 1.85 |
| Tl2–Cl2 | 3.695 | 2 | 0.046 | 1.85 | 1.85 |

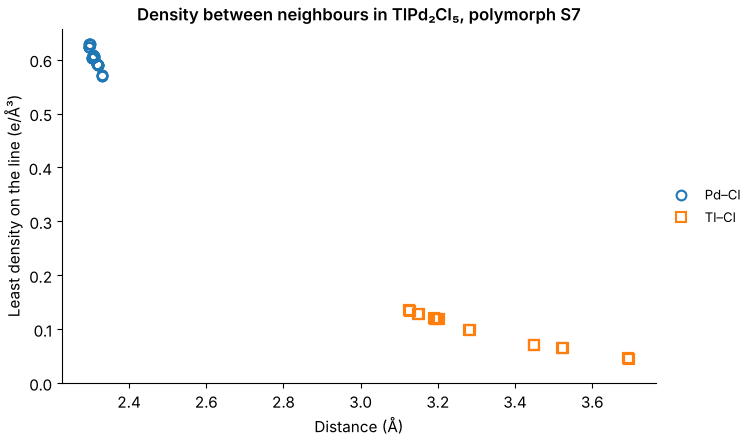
The least electron density on the straight line between each pair of neighbours, against their distance.

This is the density in e/Å³ along the densest contact of each pair of elements, against the share of the way from the first atom to the second.

| Share | Pd–Cl, 2.30 Å | Tl–Cl, 3.12 Å |
| --- | --- | --- |
| 0.15 | 18.9 | 16.3 |
| 0.20 | 10.9 | 6.36 |
| 0.25 | 6 | 2.43 |
| 0.30 | 2.95 | 1.01 |
| 0.35 | 1.49 | 0.47 |
| 0.40 | 0.879 | 0.248 |
| 0.45 | 0.66 | 0.157 |
| 0.50 | 0.635 | 0.135 |
| 0.55 | 0.728 | 0.163 |
| 0.60 | 0.914 | 0.247 |
| 0.65 | 1.19 | 0.417 |
| 0.70 | 1.54 | 0.722 |
| 0.75 | 1.9 | 1.21 |
| 0.80 | 2.6 | 1.81 |
| 0.85 | 7.87 | 2.58 |

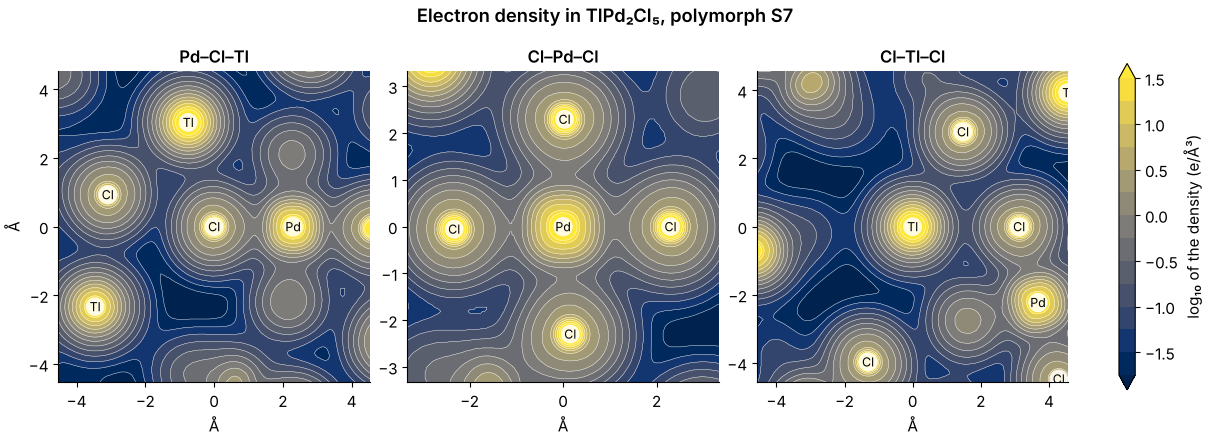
The density of all electrons in planes through Pd–Cl–Tl, Cl–Pd–Cl and Cl–Tl–Cl, with contours a quarter of a decade apart. Atoms within 0.35 Å of a plane are labelled.

The electron localisation function, ELF, is near 1 where electrons pair, 0.5 in a uniform gas, and near 0 between closed shells. It was found from the smooth valence orbitals on a grid of 28×48×140 points, so it is only qualitative near a nucleus, and means nothing inside the cores. These are its values along the same lines.

| Share | Pd–Cl | Tl–Cl |
| --- | --- | --- |
| 0.25 | 0.53 | 0.25 |
| 0.30 | 0.39 | 0.37 |
| 0.35 | 0.25 | 0.36 |
| 0.40 | 0.17 | 0.23 |
| 0.45 | 0.19 | 0.11 |
| 0.50 | 0.37 | 0.10 |
| 0.55 | 0.62 | 0.24 |
| 0.60 | 0.79 | 0.58 |
| 0.65 | 0.84 | 0.81 |
| 0.70 | 0.83 | 0.88 |
| 0.75 | 0.78 | 0.90 |

| Pair | Mean ELF where the density is least |
| --- | --- |
| Pd–Cl | 0.26 |
| Tl–Cl | 0.07 |

Its maxima above 0.6 that lie over 0.45 Å from every nucleus mark bonding pairs, lone pairs, or the closed outer shell of an anion or a cation. One this close to a heavy atom can lie inside its core. In a void with almost no density the function is unreliable. Those over 0.5 Å beyond the nearest atom's covalent radius aren't listed. This is the highest beside each site.

| Nearest site | ELF | Fractional position | Distance (Å) | Next nearest | Its distance (Å) |
| --- | --- | --- | --- | --- | --- |
| Cl2 | 0.92 | 0.857 0.250 0.600 | 0.77 | Pd2 | 2.69 |
| Cl3 | 0.92 | 0.143 0.250 0.414 | 0.77 | Pd2 | 2.70 |
| Cl4 | 0.92 | 0.929 0.771 0.429 | 0.78 | Pd3 | 2.66 |
| Cl1 | 0.92 | 0.071 0.729 0.586 | 0.77 | Pd1 | 2.66 |
| Cl5 | 0.92 | 0.607 0.521 0.586 | 0.83 | Pd3 | 2.66 |
| Cl6 | 0.92 | 0.393 0.979 0.436 | 0.74 | Pd3 | 2.57 |
| Cl8 | 0.91 | 0.929 0.458 0.793 | 0.78 | Tl2 | 2.44 |
| Cl9 | 0.91 | 0.071 0.042 0.221 | 0.79 | Tl1 | 2.45 |
| Cl7 | 0.91 | 0.393 0.708 0.771 | 0.80 | Tl2 | 2.50 |
| Cl10 | 0.91 | 0.607 0.792 0.243 | 0.80 | Tl1 | 2.50 |
| Pd4 | 0.72 | 0.750 0.521 0.379 | 0.52 | Cl4 | 1.92 |
| Pd1 | 0.72 | 0.750 0.021 0.136 | 0.52 | Cl1 | 1.92 |
| Pd2 | 0.72 | 0.429 0.292 0.507 | 0.54 | Cl5 | 1.98 |
| Pd3 | 0.72 | 0.464 0.229 0.986 | 0.53 | Cl6 | 1.97 |

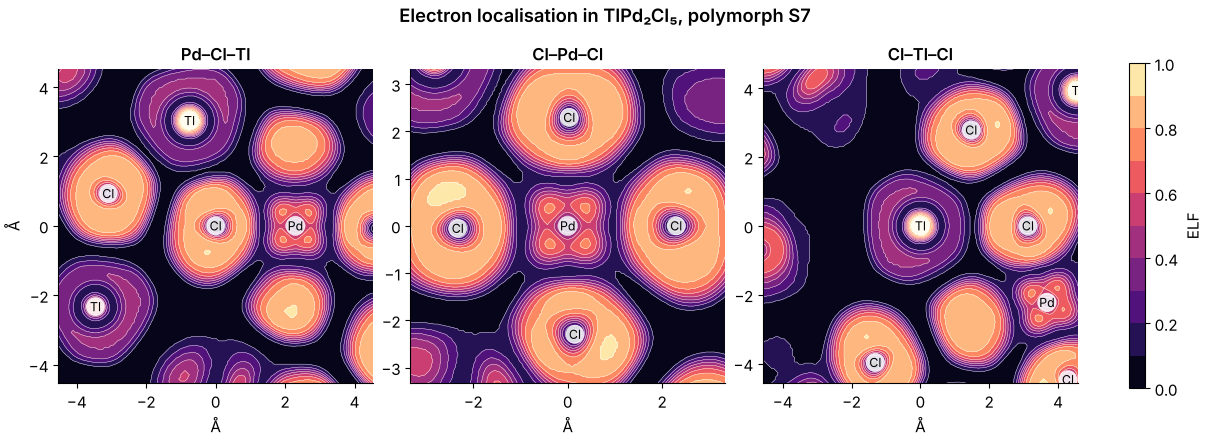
The electron localisation function of the valence electrons in planes through Pd–Cl–Tl, Cl–Pd–Cl and Cl–Tl–Cl. Atoms within 0.35 Å of a plane are labelled, and values inside their cores mean nothing. Any specks or ragged edges where the density is low are numerical noise.

VASP averages an electron's electrostatic energy in the smooth density over a small sphere round each nucleus. Between atoms of one element, a lower energy tends to bind the core electrons more tightly. It isn't a core level, which also feels exchange and correlation, and the true shape of the atom's own shells inside its sphere. So calculated core levels can split by more or less. These are VASP's values in eV, with the atoms in order of atomic number.

```
 average (electrostatic) potential at core
       1-151.8908       2-151.8562       3-151.8563       4-151.8908       5-151.9297
       6-151.9300       7-150.9694       8-150.8742       9-150.8718      10-150.9699
      11-151.8562      12-151.8908      13-151.8908      14-151.8563      15-151.9297
      16-151.9300      17-150.8742      18-150.9694      19-150.9699      20-150.8718
      21-100.2877      22-100.4979      23-100.5057      24-100.2882      25-100.2877
      26-100.5057      27-100.4979      28-100.2882      29 -55.5894      30 -55.5893
      31 -55.5894      32 -55.5893
```

| Site | Energy at the core (eV) | Below the element's mean (eV) | Madelung potential of the Bader charges (V) | Of the nominal charges (V) |
| --- | --- | --- | --- | --- |
| Tl1 | -55.589 | 0.00 | -5.79 | -9.82 |
| Tl2 | -55.589 | 0.00 | -5.79 | -9.82 |
| Pd1 | -100.288 | -0.11 | -6.52 | -17.02 |
| Pd2 | -100.498 | +0.10 | -5.42 | -14.13 |
| Pd3 | -100.506 | +0.11 | -5.99 | -15.52 |
| Pd4 | -100.288 | -0.11 | -6.52 | -17.02 |
| Cl1 | -151.891 | +0.39 | +4.04 | +11.97 |
| Cl2 | -151.856 | +0.35 | +4.01 | +12.24 |
| Cl3 | -151.856 | +0.35 | +4.01 | +12.25 |
| Cl4 | -151.891 | +0.39 | +4.04 | +11.96 |
| Cl5 | -151.930 | +0.43 | +4.10 | +11.63 |
| Cl6 | -151.930 | +0.43 | +4.10 | +11.63 |
| Cl7 | -150.969 | -0.53 | +3.86 | +6.70 |
| Cl8 | -150.874 | -0.63 | +3.63 | +7.01 |
| Cl9 | -150.872 | -0.63 | +3.63 | +7.00 |
| Cl10 | -150.970 | -0.53 | +3.87 | +6.70 |

The Madelung potentials are Ewald sums over point charges at the other nuclei. A higher one binds electrons more tightly, but it leaves out the atom's own charge and the shapes of its neighbours, so it need not follow small shifts. Their energy, E = ½ Σ qV, is -1.33 eV per atom with the Bader charges and -7.69 with the nominal ones.

## Thermal expansion and heat capacity of polymorph S7

The phonons here are calculated in the learned interatomic potential that was used for the structure search.

A harmonic crystal doesn't expand. A real one does because its frequencies change with strain, so that straining it can lower the phonons' free energy at the cost of some elastic energy. Two routes are taken. The first expands to first order about the static structure, which gives every direction. The second finds the least of the free energy over several volumes, which also gives the bulk modulus against temperature, but it keeps the static shape of the cell at each volume. Neither includes the change of frequency that the phonons' own amplitudes bring.

### Polymorph S7

The structure (P2_1, 32 atoms) was taken from DFT and relaxed again in the learned potential, since phonons need a structure at rest in the forces that are used. Its volume went from 24.946 to 25.107 Å³ per atom, a change of 0.6%, and the furthest that an atom moved within the cell was 0.092 Å. The conventional cell is then a = 4.887, b = 22.566 and c = 7.629 Å, with α = 90.0°, β = 107.2° and γ = 90.0°.

The force constants come from moving each of the 32 atoms of the primitive cell by ±0.02 Å along three axes, in a supercell of 1600 atoms. On a mesh of 16×10×4 wave vectors, which avoids Γ, the frequencies reach 11.35 THz and average 5.20 THz. As interpolated, the lowest is imaginary, at 0.09i THz, and the 0.03% of the modes that are imaginary or under 0.1 THz are left out of every sum.

The softest interpolated modes were calculated again in supercells that hold their wave vectors, which are given in the conventional cell's reciprocal axes.

| q | Atoms in the supercell | Lowest mode as interpolated (THz) | Calculated directly (THz) |
| --- | --- | --- | --- |
| (4/15, −2/15, 1/3) | 480 | 0.12i | 0.11 |
| (−1/4, 0, −3/8) | 256 | 0.13i | 0.18 |

The mesh's modes are spread as follows, per atom of the crystal. Each mode is divided among the elements by their shares of its kinetic energy.

| Frequency (THz) | All | Cl | Pd | Tl |
| --- | --- | --- | --- | --- |
| 0.00 to 0.38 | 0.0186 | 0.0055 | 0.0051 | 0.0080 |
| 0.38 to 0.76 | 0.1291 | 0.0344 | 0.0271 | 0.0676 |
| 0.76 to 1.13 | 0.1690 | 0.0337 | 0.0252 | 0.1101 |
| 1.13 to 1.51 | 0.1846 | 0.0397 | 0.0321 | 0.1128 |
| 1.51 to 1.89 | 0.1541 | 0.0659 | 0.0533 | 0.0350 |
| 1.89 to 2.27 | 0.1586 | 0.0736 | 0.0657 | 0.0192 |
| 2.27 to 2.65 | 0.1189 | 0.0535 | 0.0556 | 0.0099 |
| 2.65 to 3.03 | 0.0846 | 0.0500 | 0.0310 | 0.0035 |
| 3.03 to 3.40 | 0.1536 | 0.1052 | 0.0443 | 0.0042 |
| 3.40 to 3.78 | 0.1608 | 0.0957 | 0.0640 | 0.0012 |
| 3.78 to 4.16 | 0.1675 | 0.1243 | 0.0417 | 0.0015 |
| 4.16 to 4.54 | 0.1235 | 0.0811 | 0.0418 | 0.0006 |
| 4.54 to 4.92 | 0.0645 | 0.0481 | 0.0162 | 0.0002 |
| 4.92 to 5.30 | 0.0625 | 0.0538 | 0.0086 | 0.0001 |
| 5.30 to 5.67 | 0.1818 | 0.1570 | 0.0240 | 0.0009 |
| 5.67 to 6.05 | 0.0682 | 0.0523 | 0.0158 | 0.0001 |
| 7.57 to 7.94 | 0.0479 | 0.0460 | 0.0018 | 0.0000 |
| 7.94 to 8.32 | 0.0646 | 0.0614 | 0.0033 | 0.0000 |
| 8.32 to 8.70 | 0.1368 | 0.1266 | 0.0102 | 0.0000 |
| 8.70 to 9.08 | 0.1113 | 0.1007 | 0.0106 | 0.0000 |
| 9.08 to 9.46 | 0.0644 | 0.0556 | 0.0087 | 0.0000 |
| 9.46 to 9.83 | 0.0125 | 0.0084 | 0.0041 | 0.0000 |
| 9.83 to 10.21 | 0.1313 | 0.0997 | 0.0316 | 0.0000 |
| 10.21 to 10.59 | 0.2394 | 0.1627 | 0.0766 | 0.0000 |
| 10.59 to 10.97 | 0.1157 | 0.0860 | 0.0297 | 0.0000 |
| 10.97 to 11.35 | 0.0761 | 0.0541 | 0.0219 | 0.0000 |

#### Heat capacity and entropy

With x = hν/kT, a mode adds k·x²eˣ/(eˣ − 1)² to the heat capacity, k[x/(eˣ − 1) − ln(1 − e⁻ˣ)] to the entropy, and hν/2 + kT ln(1 − e⁻ˣ) to the free energy. These are averaged over the mesh, and given per atom. The mean square frequency is 39.15 THz², which corresponds to a Debye temperature of (h/k)·√(5⟨ν²⟩/3) = 388 K.

| T (K) | Free energy (meV) | Energy (meV) | Entropy (k) | Cv (k) | Cv (J/(g K)) |
| --- | --- | --- | --- | --- | --- |
| 0 | 32.25 | 32.25 | 0.0000 | 0.0000 | 0.0000 |
| 30 | 31.80 | 33.00 | 0.4653 | 0.6811 | 0.0762 |
| 40 | 31.30 | 33.69 | 0.6940 | 0.9159 | 0.1025 |
| 50 | 30.61 | 34.57 | 0.9211 | 1.1229 | 0.1256 |
| 75 | 28.03 | 37.47 | 1.4597 | 1.5425 | 0.1726 |
| 100 | 24.35 | 41.15 | 1.9497 | 1.8661 | 0.2088 |
| 125 | 19.66 | 45.45 | 2.3941 | 2.1148 | 0.2366 |
| 150 | 14.07 | 50.22 | 2.7971 | 2.3017 | 0.2575 |
| 200 | 0.46 | 60.71 | 3.4960 | 2.5461 | 0.2849 |
| 250 | −15.90 | 72.01 | 4.0807 | 2.6870 | 0.3006 |
| 300 | −34.58 | 83.79 | 4.5788 | 2.7730 | 0.3103 |
| 350 | −55.26 | 95.87 | 5.0107 | 2.8286 | 0.3165 |
| 400 | −77.68 | 108.14 | 5.3910 | 2.8663 | 0.3207 |
| 450 | −101.66 | 120.55 | 5.7302 | 2.8929 | 0.3237 |
| 500 | −127.02 | 133.06 | 6.0361 | 2.9123 | 0.3259 |
| 600 | −181.40 | 158.28 | 6.5696 | 2.9381 | 0.3287 |
| 700 | −240.01 | 183.67 | 7.0238 | 2.9540 | 0.3305 |
| 800 | −302.28 | 209.17 | 7.4189 | 2.9644 | 0.3317 |
| 900 | −367.75 | 234.75 | 7.7685 | 2.9716 | 0.3325 |
| 1000 | −436.06 | 260.38 | 8.0819 | 2.9768 | 0.3331 |

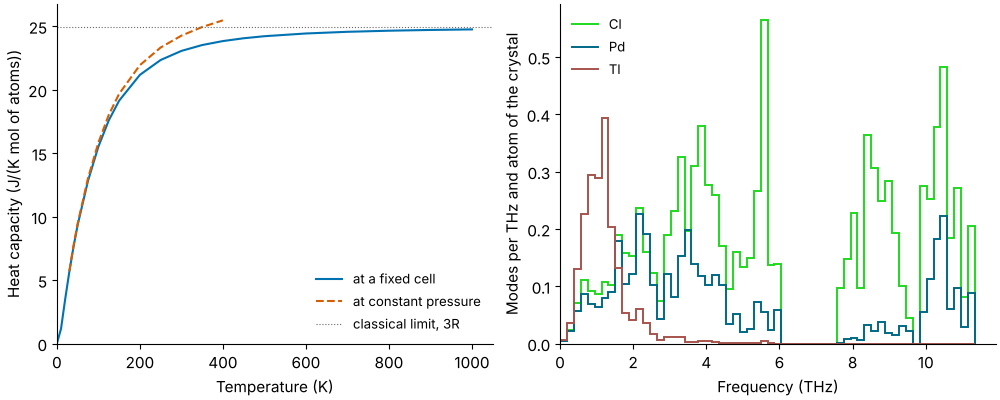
The lattice's heat capacity in S7 (left), and the density of the phonons from which it comes, divided among the elements by their shares of each mode's kinetic energy (right). The curve at constant pressure ends before the strain from warming passes 1.7% in the mean or 3% in one direction.

#### Stiffness

The cell was strained by ±0.6% in each of the six Voigt directions, with shears as engineering strains, and its atoms were relaxed each time. x, y and z are the Cartesian axes in which the conventional cell's unit vectors are a = (1.000, 0.000, 0.000), b = (0.000, 1.000, 0.000), c = (−0.296, 0.000, 0.955). Stresses are in GPa, and positive in tension.

| Strain | xx | yy | zz | yz | xz | xy | Energy (meV/atom) | Largest shift (Å) |
| --- | --- | --- | --- | --- | --- | --- | --- | --- |
| +xx | 0.109 | 0.094 | 0.110 | 0.000 | −0.006 | 0.000 | 0.052 | 0.012 |
| −xx | −0.114 | −0.097 | −0.116 | 0.000 | 0.007 | 0.000 | 0.053 | 0.013 |
| +yy | 0.091 | 0.180 | 0.091 | 0.000 | 0.001 | 0.000 | 0.090 | 0.042 |
| −yy | −0.099 | −0.204 | −0.098 | 0.000 | −0.005 | 0.000 | 0.094 | 0.040 |
| +zz | 0.110 | 0.093 | 0.213 | 0.000 | −0.027 | 0.000 | 0.102 | 0.024 |
| −zz | −0.116 | −0.096 | −0.215 | 0.000 | 0.027 | 0.000 | 0.101 | 0.023 |
| +yz | 0.000 | 0.000 | 0.001 | 0.048 | 0.000 | 0.018 | 0.023 | 0.023 |
| −yz | 0.001 | 0.000 | 0.001 | −0.048 | 0.001 | −0.017 | 0.024 | 0.022 |
| +xz | −0.007 | 0.007 | −0.027 | 0.000 | 0.032 | 0.000 | 0.015 | 0.013 |
| −xz | 0.006 | −0.005 | 0.027 | 0.000 | −0.031 | 0.000 | 0.015 | 0.013 |
| +xy | −0.001 | −0.002 | 0.000 | 0.018 | 0.000 | 0.047 | 0.024 | 0.011 |
| −xy | 0.000 | −0.002 | 0.000 | −0.018 | 0.000 | −0.047 | 0.024 | 0.011 |

Each column of the stiffness is the difference between two such stresses over 0.012. So C₁₁ = (0.109 − (−0.114))/0.012 = 18.6 GPa. Making the matrix symmetric and giving it the relaxed structure's symmetry changes no entry by more than 0.3 GPa.

| C (GPa) | xx | yy | zz | yz | xz | xy |
| --- | --- | --- | --- | --- | --- | --- |
| xx | 18.6 | 15.9 | 18.9 | 0.0 | −1.1 | 0.0 |
| yy | 15.9 | 32.1 | 15.8 | 0.0 | 0.7 | 0.0 |
| zz | 18.9 | 15.8 | 35.7 | 0.0 | −4.5 | 0.0 |
| yz | 0.0 | 0.0 | 0.0 | 8.0 | 0.0 | 2.9 |
| xz | −1.1 | 0.7 | −4.5 | 0.0 | 5.3 | 0.0 |
| xy | 0.0 | 0.0 | 0.0 | 2.9 | 0.0 | 7.9 |

Its least eigenvalue is 3.9 GPa, so it resists every strain. Its inverse is the compliance S, and one over the sum of S's upper left nine entries is the static bulk modulus under even pressure, 18.1 GPa.

#### Grüneisen parameters

The force constants were calculated again in each of the twelve strained cells. A mode with eigenvector e and angular frequency ω then has γᵢ = −⟨e|∂D/∂εᵢ|e⟩/(2ω²) = −∂ln ω/∂εᵢ, where D is the dynamical matrix, and its volume parameter is the mean of γ along x, y and z. The optical modes at Γ are these. Each tensor is given the relaxed structure's symmetry, since a supercell can have less. Modes within 0.005 THz share their mean. No separate long-range electric term is added to the phonons, so the splitting of longitudinal from transverse optical modes is missing at Γ and rough near it.

| Mode | THz | Mostly | γ xx | γ yy | γ zz | γ volume |
| --- | --- | --- | --- | --- | --- | --- |
| 4 | 0.29 | Pd 43% | −6.52 | 8.69 | −3.06 | −0.30 |
| 5 | 0.48 | Tl 76% | −0.39 | 5.57 | 0.48 | 1.89 |
| 6 | 0.66 | Tl 41% | −0.79 | 7.80 | −0.74 | 2.09 |
| 7 | 0.71 | Tl 40% | 1.32 | 6.15 | 1.20 | 2.89 |
| 8 | 0.72 | Tl 46% | 1.32 | 6.15 | 1.20 | 2.89 |
| 9 | 0.73 | Tl 75% | 1.16 | 5.66 | 1.18 | 2.67 |
| 10 | 0.92 | Tl 77% | 1.12 | 7.34 | 2.31 | 3.59 |
| 11 | 1.01 | Tl 51% | 2.15 | 13.25 | 1.83 | 5.74 |
| 12 | 1.17 | Tl 77% | 1.79 | 2.31 | 1.76 | 1.96 |
| 13 | 1.19 | Tl 80% | 2.02 | 5.76 | 1.99 | 3.26 |
| 14 | 1.26 | Tl 80% | 1.76 | 6.32 | 1.71 | 3.26 |
| 15 | 1.31 | Tl 65% | 2.15 | 6.47 | 2.11 | 3.58 |
| 16 | 1.35 | Tl 69% | 2.09 | 8.96 | 1.29 | 4.11 |
| 17 | 1.41 | Tl 41% | 3.68 | 6.50 | 3.21 | 4.46 |
| 18 | 1.61 | Tl 57% | 2.36 | 4.58 | 2.18 | 3.04 |
| 19 | 1.68 | Cl 43% | 2.97 | 5.15 | 3.22 | 3.78 |
| 20 | 1.77 | Cl 66% | 1.62 | 3.63 | 2.47 | 2.57 |
| 21 | 1.84 | Cl 71% | 1.28 | 4.31 | 2.30 | 2.63 |
| 22 | 1.97 | Cl 47% | 2.80 | 3.37 | 2.75 | 2.97 |
| 23 | 2.05 | Cl 53% | 1.73 | 1.40 | 1.57 | 1.57 |
| 24 | 2.09 | Cl 54% | 1.36 | 1.83 | 1.46 | 1.55 |
| 25 | 2.16 | Cl 49% | 1.73 | 1.86 | 2.06 | 1.88 |
| 26 | 2.16 | Cl 46% | 1.73 | 1.86 | 2.06 | 1.88 |
| 27 | 2.20 | Cl 54% | 1.96 | 2.17 | 1.82 | 1.98 |
| 28 | 2.33 | Pd 46% | 0.95 | 2.43 | 1.12 | 1.50 |
| 29 | 2.61 | Pd 45% | 0.93 | 3.87 | 1.34 | 2.05 |
| 30 | 2.70 | Cl 53% | 1.34 | 2.74 | 1.56 | 1.88 |
| 31 | 2.86 | Pd 70% | 0.53 | 0.96 | 0.92 | 0.80 |
| 32 | 2.87 | Pd 72% | 0.46 | 0.86 | 0.86 | 0.73 |
| 33 | 3.30 | Cl 92% | 0.85 | 1.05 | 1.28 | 1.06 |
| 34 | 3.34 | Cl 74% | 1.09 | 0.88 | 1.35 | 1.11 |
| 35 | 3.35 | Cl 64% | 1.00 | 0.41 | 1.10 | 0.83 |
| 36 | 3.37 | Cl 82% | 1.21 | 0.36 | 1.37 | 0.98 |
| 37 | 3.38 | Cl 70% | 1.33 | 0.72 | 1.23 | 1.09 |
| 38 | 3.42 | Pd 59% | 0.61 | 0.53 | 0.42 | 0.52 |
| 39 | 3.57 | Pd 59% | 0.51 | 1.05 | 0.55 | 0.70 |
| 40 | 3.60 | Pd 51% | 0.83 | 1.43 | 0.65 | 0.97 |
| 41 | 3.62 | Cl 82% | 0.82 | 1.45 | 0.80 | 1.02 |
| 42 | 3.66 | Cl 91% | 1.08 | 1.39 | 0.81 | 1.10 |
| 43 | 3.92 | Cl 79% | 0.55 | 1.86 | 1.17 | 1.19 |
| 44 | 3.97 | Cl 71% | 0.62 | 0.89 | 0.90 | 0.80 |
| 45 | 3.99 | Cl 81% | 0.34 | 1.47 | 0.79 | 0.87 |
| 46 | 4.03 | Cl 62% | 0.57 | 0.69 | 0.58 | 0.62 |
| 47 | 4.04 | Cl 60% | 0.58 | 0.91 | 0.75 | 0.75 |
| 48 | 4.05 | Pd 50% | 0.42 | 0.83 | 0.48 | 0.58 |
| 49 | 4.27 | Cl 79% | 0.42 | 2.28 | 0.93 | 1.21 |
| 50 | 4.28 | Cl 81% | 0.49 | 2.37 | 0.97 | 1.28 |
| 51 | 4.35 | Cl 70% | 0.56 | 1.31 | 1.10 | 0.99 |
| 52 | 4.37 | Cl 69% | 0.57 | 1.32 | 1.05 | 0.98 |
| 53 | 4.84 | Cl 72% | 0.07 | 0.56 | 0.92 | 0.52 |
| 54 | 4.84 | Cl 73% | 0.07 | 0.56 | 0.92 | 0.52 |
| 55 | 5.06 | Cl 91% | 0.22 | 0.66 | 0.43 | 0.44 |
| 56 | 5.13 | Cl 91% | 0.31 | 0.73 | 0.48 | 0.51 |
| 57 | 5.38 | Cl 74% | 0.28 | 1.13 | 0.54 | 0.65 |
| 58 | 5.38 | Cl 71% | 0.27 | 1.13 | 0.58 | 0.66 |
| 59 | 5.49 | Cl 90% | 0.35 | 0.66 | 0.51 | 0.51 |
| 60 | 5.50 | Cl 87% | 0.31 | 0.58 | 0.53 | 0.47 |
| 61 | 5.67 | Cl 93% | 0.45 | 0.50 | 0.46 | 0.47 |
| 62 | 5.69 | Cl 94% | 0.39 | 0.59 | 0.54 | 0.51 |
| 63 | 6.00 | Cl 66% | 0.03 | 0.38 | −0.02 | 0.13 |
| 64 | 6.02 | Cl 65% | 0.04 | 0.39 | −0.01 | 0.14 |
| 65 | 7.68 | Cl 100% | 0.29 | 0.20 | 1.46 | 0.65 |
| 66 | 7.69 | Cl 100% | 0.33 | 0.21 | 1.40 | 0.65 |
| 67 | 8.09 | Cl 98% | 0.34 | 0.59 | 0.89 | 0.61 |
| 68 | 8.17 | Cl 97% | 0.37 | 0.55 | 0.89 | 0.61 |
| 69 | 8.33 | Cl 93% | 0.31 | −0.07 | 0.45 | 0.23 |
| 70 | 8.36 | Cl 93% | 0.35 | −0.01 | 0.44 | 0.26 |
| 71 | 8.55 | Cl 96% | 0.28 | 0.19 | 0.34 | 0.27 |
| 72 | 8.68 | Cl 94% | 0.32 | −0.05 | 0.21 | 0.16 |
| 73 | 8.77 | Cl 85% | 0.36 | 0.25 | 0.79 | 0.47 |
| 74 | 8.79 | Cl 84% | 0.34 | 0.00 | 0.64 | 0.33 |
| 75 | 9.08 | Cl 100% | 0.38 | 0.53 | −0.18 | 0.24 |
| 76 | 9.08 | Cl 100% | 0.38 | 0.53 | −0.18 | 0.24 |
| 77 | 9.47 | Cl 66% | 0.30 | 0.19 | 0.77 | 0.42 |
| 78 | 9.49 | Cl 66% | 0.30 | 0.21 | 0.77 | 0.43 |
| 79 | 9.89 | Cl 81% | 0.30 | 0.40 | 0.23 | 0.31 |
| 80 | 9.97 | Cl 94% | 0.36 | 0.46 | 0.31 | 0.37 |
| 81 | 10.03 | Cl 66% | 0.23 | 0.48 | 0.17 | 0.29 |
| 82 | 10.16 | Cl 94% | 0.28 | 0.09 | 0.66 | 0.34 |
| 83 | 10.22 | Cl 91% | 0.27 | 0.29 | 0.47 | 0.34 |
| 84 | 10.22 | Cl 60% | 0.27 | 0.29 | 0.47 | 0.34 |
| 85 | 10.33 | Cl 64% | 0.34 | 0.64 | 0.01 | 0.33 |
| 86 | 10.36 | Cl 61% | 0.34 | 0.64 | 0.12 | 0.37 |
| 87 | 10.44 | Cl 64% | 0.25 | 0.34 | 0.29 | 0.29 |
| 88 | 10.52 | Cl 72% | 0.38 | 0.49 | 0.37 | 0.41 |
| 89 | 10.52 | Cl 69% | 0.38 | 0.49 | 0.37 | 0.41 |
| 90 | 10.52 | Cl 62% | 0.38 | 0.49 | 0.37 | 0.41 |
| 91 | 10.82 | Cl 68% | 0.34 | 0.06 | 0.96 | 0.45 |
| 92 | 10.82 | Cl 68% | 0.34 | 0.06 | 0.96 | 0.45 |
| 93 | 10.91 | Cl 79% | 0.51 | 0.76 | 0.37 | 0.55 |
| 94 | 10.93 | Cl 78% | 0.51 | 0.81 | 0.39 | 0.57 |
| 95 | 11.20 | Cl 68% | 0.36 | 0.70 | 0.09 | 0.38 |
| 96 | 11.36 | Cl 66% | 0.37 | 0.65 | 0.08 | 0.37 |

Over the whole mesh, with the branches numbered by frequency at each wave vector:

| Branch | Range (THz) | Mean γ | Its standard deviation | Heat capacity at 300 K (k) | Mostly |
| --- | --- | --- | --- | --- | --- |
| 1 | 0.09i to 0.60 | 1.01 | 3.52 | 0.972 | Tl 48% |
| 2 | 0.12 to 0.66 | 0.93 | 1.77 | 0.999 | Tl 53% |
| 3 | 0.24 to 0.76 | 1.71 | 1.09 | 0.999 | Tl 52% |
| 4 | 0.34 to 0.80 | 1.65 | 0.77 | 0.999 | Tl 53% |
| 5 | 0.47 to 0.99 | 2.02 | 0.65 | 0.999 | Tl 58% |
| 6 | 0.60 to 1.01 | 1.97 | 0.63 | 0.999 | Tl 61% |
| 7 | 0.68 to 1.05 | 2.37 | 0.63 | 0.998 | Tl 63% |
| 8 | 0.73 to 1.11 | 2.29 | 0.54 | 0.998 | Tl 65% |
| 9 | 0.76 to 1.13 | 2.65 | 0.54 | 0.998 | Tl 66% |
| 10 | 0.86 to 1.18 | 2.81 | 0.69 | 0.998 | Tl 68% |
| 11 | 0.97 to 1.27 | 2.80 | 0.69 | 0.997 | Tl 66% |
| 12 | 1.01 to 1.30 | 2.80 | 0.60 | 0.997 | Tl 68% |
| 13 | 1.18 to 1.36 | 3.01 | 0.79 | 0.997 | Tl 67% |
| 14 | 1.22 to 1.38 | 2.97 | 0.75 | 0.996 | Tl 69% |
| 15 | 1.27 to 1.56 | 3.47 | 0.83 | 0.996 | Tl 46% |
| 16 | 1.29 to 1.61 | 3.31 | 0.70 | 0.995 | Tl 45% |
| 17 | 1.36 to 1.68 | 3.10 | 0.62 | 0.995 | Tl 36% |
| 18 | 1.41 to 1.71 | 2.97 | 0.48 | 0.995 | Cl 35% |
| 19 | 1.53 to 1.78 | 3.03 | 0.38 | 0.994 | Cl 45% |
| 20 | 1.57 to 1.85 | 2.94 | 0.36 | 0.994 | Cl 47% |
| 21 | 1.77 to 2.02 | 2.27 | 0.48 | 0.992 | Cl 51% |
| 22 | 1.85 to 2.04 | 2.21 | 0.43 | 0.992 | Cl 50% |
| 23 | 1.94 to 2.17 | 1.89 | 0.23 | 0.991 | Cl 49% |
| 24 | 2.01 to 2.20 | 1.88 | 0.24 | 0.991 | Cl 48% |
| 25 | 2.14 to 2.32 | 1.82 | 0.18 | 0.990 | Pd 47% |
| 26 | 2.16 to 2.35 | 1.82 | 0.18 | 0.989 | Pd 47% |
| 27 | 2.21 to 2.38 | 1.74 | 0.19 | 0.989 | Pd 49% |
| 28 | 2.25 to 2.42 | 1.70 | 0.21 | 0.988 | Pd 50% |
| 29 | 2.31 to 2.65 | 1.72 | 0.23 | 0.987 | Cl 51% |
| 30 | 2.36 to 2.68 | 1.78 | 0.34 | 0.986 | Cl 49% |
| 31 | 2.71 to 2.94 | 1.36 | 0.28 | 0.983 | Cl 57% |
| 32 | 2.74 to 3.01 | 1.32 | 0.33 | 0.982 | Cl 55% |
| 33 | 2.87 to 3.30 | 1.32 | 0.22 | 0.980 | Cl 75% |
| 34 | 2.89 to 3.32 | 1.30 | 0.23 | 0.979 | Cl 75% |
| 35 | 2.97 to 3.37 | 1.05 | 0.18 | 0.978 | Cl 69% |
| 36 | 2.99 to 3.37 | 1.12 | 0.16 | 0.978 | Cl 72% |
| 37 | 3.15 to 3.45 | 0.86 | 0.33 | 0.977 | Cl 56% |
| 38 | 3.19 to 3.47 | 0.88 | 0.32 | 0.976 | Cl 57% |
| 39 | 3.47 to 3.61 | 0.57 | 0.14 | 0.974 | Pd 51% |
| 40 | 3.48 to 3.63 | 0.57 | 0.15 | 0.974 | Pd 51% |
| 41 | 3.58 to 3.76 | 0.89 | 0.15 | 0.972 | Cl 68% |
| 42 | 3.60 to 3.79 | 0.89 | 0.15 | 0.971 | Cl 69% |
| 43 | 3.71 to 3.92 | 0.86 | 0.16 | 0.970 | Cl 74% |
| 44 | 3.73 to 3.96 | 0.85 | 0.13 | 0.969 | Cl 75% |
| 45 | 3.81 to 4.02 | 0.87 | 0.11 | 0.968 | Cl 76% |
| 46 | 3.82 to 4.04 | 0.88 | 0.11 | 0.967 | Cl 76% |
| 47 | 3.94 to 4.15 | 0.83 | 0.09 | 0.966 | Cl 72% |
| 48 | 3.95 to 4.17 | 0.85 | 0.11 | 0.965 | Cl 71% |
| 49 | 4.18 to 4.36 | 0.81 | 0.15 | 0.962 | Cl 67% |
| 50 | 4.19 to 4.37 | 0.82 | 0.14 | 0.962 | Cl 68% |
| 51 | 4.28 to 4.53 | 0.69 | 0.20 | 0.959 | Cl 63% |
| 52 | 4.29 to 4.57 | 0.72 | 0.20 | 0.959 | Cl 64% |
| 53 | 4.62 to 4.88 | 0.71 | 0.10 | 0.953 | Cl 75% |
| 54 | 4.68 to 4.89 | 0.72 | 0.10 | 0.953 | Cl 75% |
| 55 | 5.02 to 5.13 | 0.53 | 0.10 | 0.946 | Cl 86% |
| 56 | 5.06 to 5.18 | 0.56 | 0.11 | 0.946 | Cl 86% |
| 57 | 5.30 to 5.41 | 0.66 | 0.05 | 0.941 | Cl 78% |
| 58 | 5.33 to 5.45 | 0.66 | 0.06 | 0.940 | Cl 78% |
| 59 | 5.47 to 5.56 | 0.48 | 0.03 | 0.938 | Cl 91% |
| 60 | 5.48 to 5.62 | 0.48 | 0.04 | 0.937 | Cl 90% |
| 61 | 5.55 to 5.68 | 0.50 | 0.05 | 0.935 | Cl 91% |
| 62 | 5.59 to 5.69 | 0.51 | 0.04 | 0.935 | Cl 90% |
| 63 | 5.79 to 6.03 | 0.22 | 0.05 | 0.929 | Cl 75% |
| 64 | 5.80 to 6.04 | 0.23 | 0.05 | 0.929 | Cl 75% |
| 65 | 7.64 to 8.07 | 0.61 | 0.03 | 0.879 | Cl 96% |
| 66 | 7.66 to 8.07 | 0.62 | 0.02 | 0.878 | Cl 96% |
| 67 | 8.00 to 8.36 | 0.50 | 0.14 | 0.869 | Cl 94% |
| 68 | 8.02 to 8.37 | 0.50 | 0.14 | 0.869 | Cl 94% |
| 69 | 8.33 to 8.46 | 0.29 | 0.11 | 0.863 | Cl 92% |
| 70 | 8.34 to 8.48 | 0.30 | 0.11 | 0.863 | Cl 92% |
| 71 | 8.56 to 8.68 | 0.23 | 0.07 | 0.855 | Cl 94% |
| 72 | 8.62 to 8.73 | 0.21 | 0.10 | 0.854 | Cl 93% |
| 73 | 8.66 to 8.92 | 0.42 | 0.10 | 0.850 | Cl 86% |
| 74 | 8.67 to 8.94 | 0.43 | 0.10 | 0.850 | Cl 86% |
| 75 | 8.90 to 9.08 | 0.34 | 0.08 | 0.843 | Cl 97% |
| 76 | 8.91 to 9.08 | 0.35 | 0.09 | 0.842 | Cl 97% |
| 77 | 9.19 to 9.50 | 0.36 | 0.06 | 0.833 | Cl 79% |
| 78 | 9.20 to 9.50 | 0.36 | 0.07 | 0.833 | Cl 80% |
| 79 | 9.85 to 9.98 | 0.32 | 0.01 | 0.814 | Cl 82% |
| 80 | 9.86 to 10.00 | 0.34 | 0.01 | 0.814 | Cl 85% |
| 81 | 10.05 to 10.19 | 0.34 | 0.02 | 0.808 | Cl 66% |
| 82 | 10.11 to 10.22 | 0.36 | 0.02 | 0.806 | Cl 68% |
| 83 | 10.17 to 10.33 | 0.34 | 0.02 | 0.803 | Cl 73% |
| 84 | 10.18 to 10.35 | 0.35 | 0.02 | 0.802 | Cl 70% |
| 85 | 10.33 to 10.42 | 0.37 | 0.02 | 0.799 | Cl 67% |
| 86 | 10.34 to 10.48 | 0.38 | 0.02 | 0.799 | Cl 67% |
| 87 | 10.41 to 10.54 | 0.40 | 0.03 | 0.796 | Cl 70% |
| 88 | 10.45 to 10.55 | 0.42 | 0.02 | 0.795 | Cl 69% |
| 89 | 10.50 to 10.59 | 0.41 | 0.01 | 0.793 | Cl 68% |
| 90 | 10.52 to 10.60 | 0.40 | 0.01 | 0.792 | Cl 66% |
| 91 | 10.67 to 10.85 | 0.43 | 0.03 | 0.786 | Cl 75% |
| 92 | 10.69 to 10.89 | 0.43 | 0.04 | 0.786 | Cl 75% |
| 93 | 10.82 to 11.05 | 0.44 | 0.04 | 0.781 | Cl 75% |
| 94 | 10.83 to 11.06 | 0.45 | 0.04 | 0.780 | Cl 74% |
| 95 | 11.10 to 11.27 | 0.46 | 0.04 | 0.771 | Cl 70% |
| 96 | 11.12 to 11.35 | 0.46 | 0.04 | 0.770 | Cl 70% |

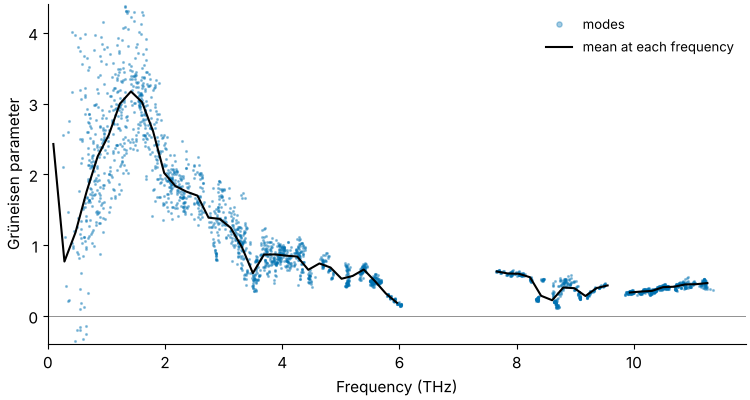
The volume Grüneisen parameters of 2,500 modes of S7 picked at random from the mesh, of which 24 lie outside the plot. A positive one softens as the crystal swells. Modes with a negative one hold 0.8% of the heat capacity at 300 K.

#### Expansion to first order

Warming at a fixed cell builds up a thermal pressure, positive in compression, whose slope with temperature is Σ c·γᵢ/V over the modes, where c is a mode's heat capacity. Letting the cell yield turns that into α = S·Σ c·γ/V. At 300 K, Cv = 2.7730 k per atom and V = 25.107 Å³ per atom, so Cv/V = 1.5249 MPa/K.

| Direction | γ, weighted by heat capacity | Thermal pressure's slope (MPa/K) | α (10⁻⁶/K) |
| --- | --- | --- | --- |
| xx | 0.868 | 1.323 | −10.02 |
| yy | 1.792 | 2.733 | 79.27 |
| zz | 0.866 | 1.321 | 18.07 |
| yz | 0.000 | 0.000 | 0.00 |
| xz | 0.290 | 0.442 | 85.70 |
| xy | 0.000 | 0.000 | 0.00 |

The first three add up to a volume coefficient of 87.3×10⁻⁶/K, and the shears are engineering strains. The tensor's principal values are −41.1, 49.1, 79.3×10⁻⁶/K. Zero-point motion alone swells the static cell by 0.64% in volume. The heat capacity at constant pressure adds T·V·α·C·α, which is 0.1446 k per atom at 300 K.

| T (K) | γ = αBV/Cv | α along a (10⁻⁶/K) | along b | along c | α volume | Volume over the static one (%) | Cp (J/(K mol of atoms)) |
| --- | --- | --- | --- | --- | --- | --- | --- |
| 30 | 1.952 | −7.03 | 46.11 | −14.30 | 40.45 | 0.691 | 5.699 |
| 40 | 1.815 | −7.19 | 53.70 | −14.93 | 50.57 | 0.737 | 7.684 |
| 50 | 1.688 | −7.67 | 59.07 | −14.82 | 57.66 | 0.791 | 9.442 |
| 75 | 1.456 | −9.18 | 67.23 | −13.60 | 68.34 | 0.950 | 13.033 |
| 100 | 1.310 | −10.05 | 71.56 | −12.30 | 74.39 | 1.129 | 15.833 |
| 125 | 1.218 | −10.36 | 74.13 | −11.26 | 78.33 | 1.320 | 18.012 |
| 150 | 1.157 | −10.42 | 75.78 | −10.49 | 81.04 | 1.520 | 19.678 |
| 200 | 1.089 | −10.31 | 77.68 | −9.52 | 84.38 | 1.934 | 21.933 |
| 250 | 1.055 | −10.16 | 78.69 | −8.97 | 86.22 | 2.361 | 23.325 |
| 300 | 1.035 | −10.04 | 79.27 | −8.64 | 87.32 | 2.795 | 24.258 |
| 350 | 1.023 | −9.96 | 79.64 | −8.43 | 88.03 | 3.234 | 24.937 |
| 400 | 1.015 | −9.90 | 79.89 | −8.29 | 88.50 | 3.675 | 25.465 |

Under 30 K the mesh is too coarse for the few modes that count. By 450 K the strain from warming has passed 1.7% in the mean or 3% in one direction, and a theory of first order gives no value.

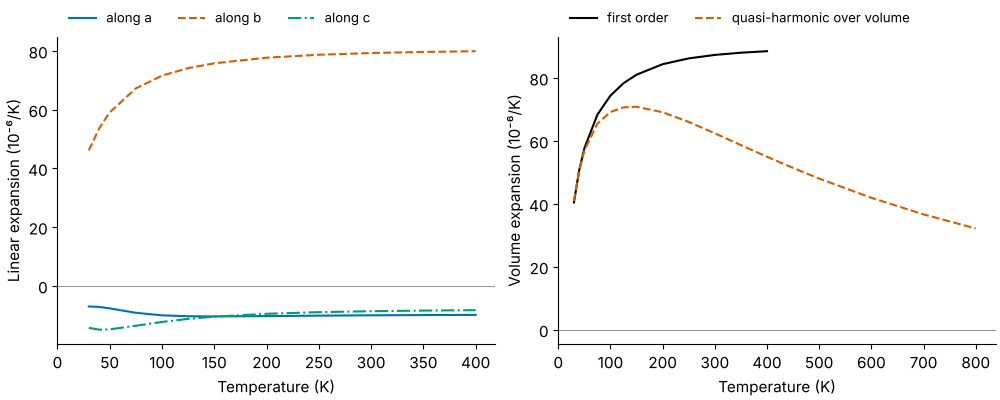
The coefficients of thermal expansion of S7, along the conventional cell's axes to first order (left) and of its volume (right). The first-order curves end before the strain from warming passes 1.7% in the mean or 3% in one direction. The quasi-harmonic curve ends where its least free energy leaves the volumes in the fit, or at 1,000 K.

#### The quasi-harmonic approximation over volume

At each of these volumes the cell's shape and the atoms were relaxed in the static potential, and the phonons were calculated again. Energies are in meV per atom, the static one being measured from the static minimum.

| Change (%) | Volume (Å³/atom) | Static energy | Static pressure (GPa) | Lowest mode (THz) | Mean (THz) | Phonons' free energy at 0 K | 300 K | 600 K | 900 K | In the fit |
| --- | --- | --- | --- | --- | --- | --- | --- | --- | --- | --- |
| −3.5 | 24.228 | 1.94 | 0.749 | 0.19i | 5.294 | 32.84 | −32.28 | −176.92 | −361.07 | no |
| −2.0 | 24.605 | 0.60 | 0.399 | 0.06i | 5.252 | 32.58 | −33.26 | −178.85 | −363.97 | no |
| −1.0 | 24.856 | 0.15 | 0.190 | 0.09 | 5.226 | 32.42 | −33.84 | −179.98 | −365.65 | yes |
| 0.0 | 25.107 | 0.00 | 0.000 | 0.06 | 5.198 | 32.25 | −34.61 | −181.46 | −367.85 | yes |
| 1.0 | 25.358 | 0.14 | −0.173 | 0.08 | 5.168 | 32.06 | −35.41 | −183.04 | −370.22 | yes |
| 2.0 | 25.609 | 0.53 | −0.326 | 0.08 | 5.141 | 31.89 | −36.20 | −184.58 | −372.51 | yes |
| 3.5 | 25.985 | 1.55 | −0.532 | 0.09 | 5.106 | 31.67 | −37.22 | −186.57 | −375.49 | yes |
| 5.0 | 26.362 | 3.01 | −0.707 | 0.08 | 5.083 | 31.53 | −37.75 | −187.61 | −377.04 | yes |
| 7.0 | 26.864 | 5.54 | −0.904 | 0.07 | 5.042 | 31.28 | −39.11 | −190.27 | −381.02 | no |
| 9.5 | 27.492 | 9.48 | −1.098 | 0.07 | 4.997 | 31.00 | −40.80 | −193.61 | −386.02 | no |

Modes that are imaginary or under 0.1 THz are left out of the sums, and take their entropy with them. So the fit uses the longest run of volumes round the static one in which a real lowest mode keeps a third of its frequency, the share that is left out changes by under 0.05%, the cell relaxed, and the results lie on smooth curves.

The static energy is fitted by a third-order Birch–Murnaghan curve, which gives the calculated pressures within 0.01 GPa, and the phonons' free energy by a parabola, which misses it at 300 K by at most 0.118 meV per atom. Their sum F is least at the equilibrium volume. There B = V·∂²F/∂V², α = (∂s/∂V)/B with s the entropy, and Cp = Cv + T·V·B·α².

| T (K) | Volume (Å³/atom) | B (GPa) | α volume (10⁻⁶/K) | The same to first order | Cp (J/(K mol of atoms)) |
| --- | --- | --- | --- | --- | --- |
| 0 | 25.2680 | 18.2 | 0.0 | 0.0 | 0.000 |
| 50 | 25.3064 | 18.3 | 56.9 | 57.7 | 9.462 |
| 75 | 25.3456 | 18.4 | 65.5 | 68.3 | 12.986 |
| 100 | 25.3885 | 18.5 | 69.2 | 74.4 | 15.718 |
| 125 | 25.4329 | 18.7 | 70.7 | 78.3 | 17.825 |
| 150 | 25.4781 | 18.8 | 70.8 | 81.0 | 19.415 |
| 200 | 25.5674 | 19.2 | 69.1 | 84.4 | 21.503 |
| 250 | 25.6540 | 19.6 | 66.0 | 86.2 | 22.715 |
| 300 | 25.7365 | 20.1 | 62.4 | 87.3 | 23.457 |
| 350 | 25.8148 | 20.6 | 58.7 | 88.0 | 23.936 |
| 400 | 25.8882 | 21.1 | 55.0 | 88.5 | 24.258 |
| 450 | 25.9568 | 21.7 | 51.4 | none | 24.481 |
| 500 | 26.0216 | 22.3 | 48.0 | none | 24.641 |
| 600 | 26.1387 | 23.7 | 41.9 | none | 24.841 |
| 700 | 26.2415 | 25.1 | 36.6 | none | 24.950 |
| 800 | 26.3315 | 26.6 | 32.2 | none | 25.011 |

By 900 K the least free energy has left the volumes in the fit, and no value is given.

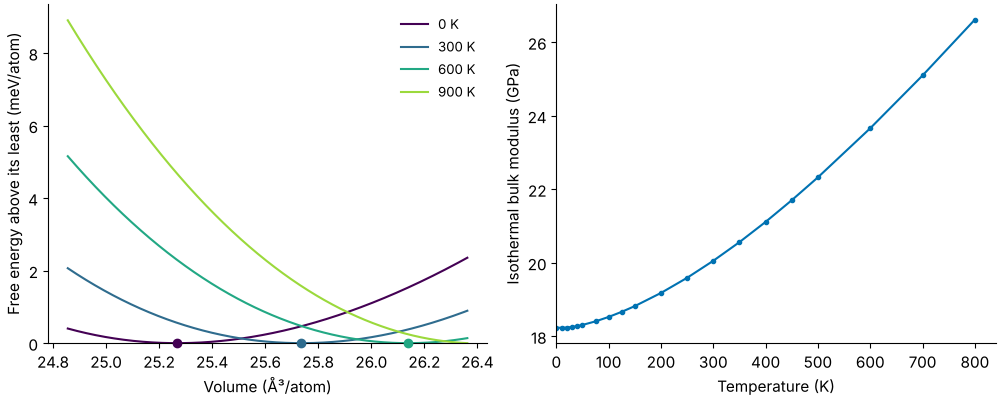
The fitted quasi-harmonic free energy of S7 against volume, each curve measured from its own lowest value, with a dot on each minimum that lies inside the range (left). The bulk modulus is the curvature at the minimum (right).

#### Error bars

The first-order calculation was repeated with a supercell of 640 atoms, a mesh of 12×8×2 and strains of ±1.0%. Its lowest mode is 0.13 THz. At 300 K the two runs give the following.

| Run | α along a (10⁻⁶/K) | along b | along c | α volume | γ = αBV/Cv | Static B (GPa) | Cp (J/(K mol of atoms)) | Entropy (J/(K mol of atoms)) |
| --- | --- | --- | --- | --- | --- | --- | --- | --- |
| Main | −10.04 | 79.27 | −8.64 | 87.32 | 1.04 | 18.08 | 24.26 | 38.07 |
| Repeated | 14.63 | 33.76 | −2.44 | 77.65 | 0.92 | 18.15 | 23.83 | 38.09 |

The fit over volume was repeated without an outer volume.

| Fit | B (GPa) | α volume (10⁻⁶/K) |
| --- | --- | --- |
| All volumes | 20.05 | 62.41 |
| Without the smallest | 22.36 | 56.85 |
| Without the largest | 15.90 | 89.12 |

| Value | Source | Arithmetic | Change |
| --- | --- | --- | --- |
| Volume expansion, first order (10⁻⁶/K) | supercell, mesh and strain | 77.65 − 87.32 | −9.67 |
| Volume expansion, first order (10⁻⁶/K) | the two theories | 62.41 − 87.32 | −24.91 |
| Volume expansion, quasi-harmonic over volume (10⁻⁶/K) | the two theories | 87.32 − 62.41 | 24.91 |
| Volume expansion, quasi-harmonic over volume (10⁻⁶/K) | the fit's range | 89.12 − 62.41 | 26.71 |
| Grüneisen parameter, αBV/Cv | supercell, mesh and strain | 0.92 − 1.04 | −0.12 |
| Grüneisen parameter, αBV/Cv | the two theories | −24.91 × 0.0119, which is BV/Cv in 10⁶ K | −0.30 |
| Cp (J/(K mol of atoms)) | supercell, mesh and strain | 23.83 − 24.26 | −0.43 |
| Cp (J/(K mol of atoms)) | the expansion's bar | 2 × 26.72/169.46 × 1.20, which is Cp − Cv; 169.46 is the sum of the principal expansions without their signs | 0.38 |
| Vibrational entropy (J/(K mol of atoms)) | supercell, mesh and strain | 38.09 − 38.07 | 0.02 |
| Static bulk modulus (GPa) | supercell, mesh and strain | 18.15 − 18.08 | 0.07 |
| Bulk modulus, quasi-harmonic over volume (GPa) | the fit's range | 15.90 − 20.05 | −4.15 |

A value's bar is the root of the sum of the squares of its changes, and at least one in the last place that is printed.

### The polymorph's values

| At 300 K | Value | Error bar | The bar covers |
| --- | --- | --- | --- |
| Volume expansion, first order (10⁻⁶/K) | 87.3 | ±26.7 | supercell, mesh and strain; the two theories |
| Volume expansion, quasi-harmonic over volume (10⁻⁶/K) | 62.4 | ±36.5 | the two theories; the fit's range |
| Grüneisen parameter, αBV/Cv | 1.04 | ±0.32 | supercell, mesh and strain; the two theories |
| Cp (J/(K mol of atoms)) | 24.26 | ±0.57 | supercell, mesh and strain; the expansion's bar |
| Vibrational entropy (J/(K mol of atoms)) | 38.07 | ±0.02 | supercell, mesh and strain |
| Static bulk modulus (GPa) | 18.1 | ±0.1 | supercell, mesh and strain |
| Bulk modulus, quasi-harmonic over volume (GPa) | 20.1 | ±4.2 | the fit's range |
| Cp (J/(g K)) | 0.326 | ±0.008 | supercell, mesh and strain; the expansion's bar |
| Debye temperature of the hot limit, from the mean square frequency (K) | 388 | not calculated | nothing |

The linear expansion of S7 at 300 K, to first order and in 10⁻⁶/K, is:

| Run | Along a | Along b | Along c | Least principal value | Middle | Greatest |
| --- | --- | --- | --- | --- | --- | --- |
| Main | −10.0 | 79.3 | −8.6 | −41.1 | 49.1 | 79.3 |
| Repeated with other settings | 14.6 | 33.8 | −2.4 | −32.2 | 33.8 | 76.1 |

As a test, six supercells were drawn from the harmonic phonons' own distribution of displacements, with zero-point motion. This is the rms force that the harmonic constants miss in them, as a share of the whole, at the first of 100, 300 and 600 K where it passes 40%. The test's supercell is smaller than the phonons', and has harmonic constants of its own. A large share need not shift an element's mean frequency much.

| T (K) | All atoms of S7 | Cl | Pd | Tl |
| --- | --- | --- | --- | --- |
| 300 | 26% | 27% | 22% | 45% |

No bar covers anharmonicity beyond the quasi-harmonic level or the functional's error. With the force constants interpolated between the supercell's own wave vectors, S7 has imaginary modes down to 0.13i THz, which are left out of any sum that meets them. At q = (−1/4, 0, −3/8) in the conventional cell's reciprocal axes, interpolation gives 0.13i THz, and a supercell that holds that wave vector gives 0.18 THz. So that mode is an artefact of the interpolation. For Tl in S7 45% of the rms force isn't harmonic at 300 K, so that element's motion is rough from there. No separate long-range electric term is added to the phonons, so the splitting of longitudinal from transverse optical modes is missing at Γ and rough near it. Values above room temperature assume that the phase survives.

The route over volume fits a parabola to the phonons' free energy and entropy. On the same volumes, other polynomials give:

| T (K) | Fit | Volume expansion (10⁻⁶/K) | Bulk modulus (GPa) |
| --- | --- | --- | --- |
| 400 | Parabola, as above | 55.0 | 21.1 |
| 400 | Cubic | 41.0 | 29.3 |
| 400 | Quartic | 40.7 | 29.7 |

So these quasi-harmonic values hang on the fit's order, which no bar covers. The higher orders also follow the noise more, so they don't replace the parabola's.

The quasi-harmonic bulk modulus rises on warming here, which is suspect. The scan over volume keeps the shape of least static energy at each volume, and not that of least free energy. In another structure, where that was tested by freeing all six strains, it had left the expansion above 300 K too low. So the quasi-harmonic values are rough, most of all when hot.

## Inelastic neutron scattering of polymorph S7

The phonons here are calculated in the learned interatomic potential that was used for the structure search.

A neutron that creates a phonon loses that phonon's energy, so the scattering at each momentum transfer Q maps the spectrum. For one mode of angular frequency ω and eigenvector e, the strength is |Σ b·exp(−Q·U·Q/2)·(Q·e)/√m|²·(n + 1)·ħ/(2ω). Σ runs over the primitive cell's N atoms, b is the natural element's coherent scattering length in pymatgen's table, U the atom's mean square displacement, m its mass and n the mode's occupation. The dynamical matrix is taken at Q with the atoms' positions in its phases, so e already holds the phase factor through which the atoms interfere. S(Q, E) is the sum of the strengths in an energy bin, averaged over the directions of Q, and divided by N and by the bin's width. Modes under 0.1 THz are left out.

### Polymorph S7

The phonons are the learned potential's, from a supercell of 1600 atoms. In each of 40 shells of Q, 0.25 1/Å thick, 100 vectors were drawn at random. The table gives S(Q, E) in thousandths of fm² per meV and atom, averaged over ranges of Q in 1/Å. Empty rows are skipped. Below the optical modes the scattering comes from few of the vectors, and is the least sure. Warming fills the low modes, but its thermal factor also weakens every one-phonon line, so the warm spectrum can lie under the cold one at high energies.

| Energy (meV) | 20 K, Q 0 to 2 | 20 K, Q 2 to 4 | 20 K, Q 4 to 6 | 20 K, Q 6 to 8 | 20 K, Q 8 to 10 | 300 K, Q 2 to 10 |
| --- | --- | --- | --- | --- | --- | --- |
| 0.0 to 1.2 | 10.4 | 182.7 | 323.1 | 751.2 | 615.1 | 1622.0 |
| 1.2 to 2.4 | 16.3 | 280.4 | 638.5 | 1219.1 | 1739.0 | 2191.3 |
| 2.4 to 3.7 | 18.3 | 234.3 | 553.7 | 1071.9 | 1373.8 | 1439.1 |
| 3.7 to 4.9 | 11.9 | 146.3 | 355.3 | 592.9 | 855.3 | 731.7 |
| 4.9 to 6.1 | 12.3 | 125.3 | 312.0 | 546.6 | 795.2 | 557.6 |
| 6.1 to 7.3 | 13.5 | 121.5 | 309.3 | 542.8 | 800.9 | 500.5 |
| 7.3 to 8.5 | 9.0 | 86.8 | 215.6 | 374.9 | 577.6 | 284.4 |
| 8.5 to 9.8 | 18.5 | 121.2 | 288.6 | 499.3 | 725.7 | 333.4 |
| 9.8 to 11.0 | 6.6 | 45.5 | 112.2 | 216.2 | 305.5 | 132.1 |
| 11.0 to 12.2 | 6.2 | 49.4 | 127.1 | 217.7 | 299.8 | 118.0 |
| 12.2 to 13.4 | 8.5 | 66.3 | 163.8 | 259.8 | 383.5 | 128.3 |
| 13.4 to 14.6 | 10.8 | 80.0 | 193.8 | 341.6 | 463.4 | 157.0 |
| 14.6 to 15.9 | 10.5 | 79.8 | 205.8 | 345.4 | 497.3 | 159.0 |
| 15.9 to 17.1 | 11.3 | 85.5 | 203.4 | 346.1 | 511.0 | 151.6 |
| 17.1 to 18.3 | 7.5 | 56.9 | 129.0 | 228.3 | 327.0 | 92.9 |
| 18.3 to 19.5 | 3.3 | 27.5 | 65.5 | 114.0 | 159.4 | 45.0 |
| 19.5 to 20.7 | 3.7 | 24.0 | 57.1 | 92.0 | 141.1 | 35.4 |
| 20.7 to 22.0 | 5.5 | 34.6 | 88.3 | 144.8 | 220.1 | 55.5 |
| 22.0 to 23.2 | 11.4 | 71.7 | 174.7 | 298.8 | 428.4 | 100.3 |
| 23.2 to 24.4 | 6.5 | 40.9 | 95.6 | 164.9 | 229.3 | 53.5 |
| 24.4 to 25.6 | 2.0 | 15.0 | 30.9 | 57.1 | 84.7 | 20.8 |
| 30.5 to 31.7 | 0.1 | 2.0 | 3.8 | 6.5 | 8.5 | 2.4 |
| 31.7 to 32.9 | 2.4 | 16.9 | 43.1 | 83.3 | 116.6 | 27.5 |
| 32.9 to 34.1 | 3.6 | 23.1 | 52.3 | 103.0 | 134.6 | 32.4 |
| 34.1 to 35.4 | 4.1 | 29.7 | 72.9 | 124.9 | 178.0 | 40.5 |
| 35.4 to 36.6 | 5.2 | 34.9 | 92.6 | 157.9 | 242.4 | 50.7 |
| 36.6 to 37.8 | 3.7 | 28.0 | 67.4 | 121.0 | 170.6 | 39.8 |
| 37.8 to 39.0 | 2.6 | 14.3 | 34.3 | 60.4 | 95.4 | 20.4 |
| 39.0 to 40.2 | 0.9 | 4.3 | 10.3 | 18.9 | 22.2 | 5.9 |
| 40.2 to 41.5 | 2.6 | 16.8 | 43.5 | 76.3 | 110.7 | 22.7 |
| 41.5 to 42.7 | 4.9 | 25.3 | 71.6 | 127.4 | 172.0 | 36.8 |
| 42.7 to 43.9 | 8.1 | 37.9 | 112.8 | 187.2 | 271.4 | 55.6 |
| 43.9 to 45.1 | 4.3 | 21.1 | 60.7 | 106.8 | 142.1 | 32.9 |
| 45.1 to 46.3 | 3.1 | 11.3 | 38.6 | 67.8 | 98.9 | 21.7 |
| 46.3 to 47.6 | 1.0 | 4.6 | 12.9 | 27.9 | 32.8 | 8.2 |

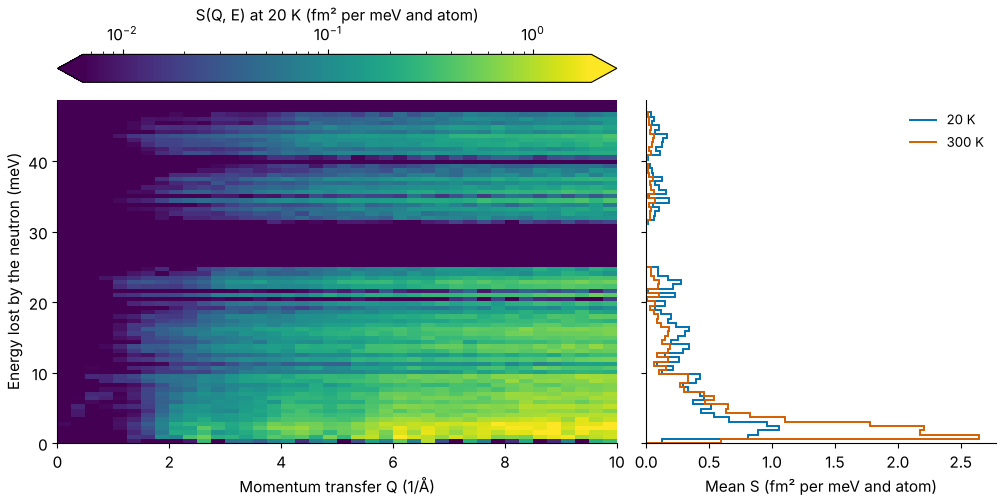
The coherent one-phonon scattering by a powder of S7 at 20 K (left, on a logarithmic scale), and its mean over Q from 2 to 10 1/Å at two temperatures (right). The speckle comes from sampling 100 vectors in each shell of Q.

These are the peaks of the mean spectrum at 20 K. A peak is a bin, 0.61 meV wide, that stands over three combined standard errors above the dip between it and any higher one. The search starts after the first bin that lies wholly above 0.1 THz, and at most the ten highest are listed.

| Energy (meV) | THz | S (fm² per meV and atom) | Standard error of S over ten batches of directions |
| --- | --- | --- | --- |
| 2.1 | 0.52 | 1.0532 | ±0.0361 |
| 5.2 | 1.25 | 0.5183 | ±0.0080 |
| 6.4 | 1.55 | 0.4562 | ±0.0099 |
| 9.5 | 2.29 | 0.4238 | ±0.0106 |
| 10.7 | 2.58 | 0.2103 | ±0.0071 |
| 11.9 | 2.87 | 0.2632 | ±0.0076 |
| 13.7 | 3.32 | 0.3402 | ±0.0056 |
| 16.2 | 3.91 | 0.3369 | ±0.0064 |
| 21.0 | 5.09 | 0.2277 | ±0.0043 |
| 22.9 | 5.53 | 0.2744 | ±0.0049 |

### Limits

As a test, six supercells were drawn from the harmonic phonons' own distribution of displacements, with zero-point motion. This is the rms force that the harmonic constants miss in them, as a share of the whole, at the first of 100, 300 and 600 K where it passes 40%. The test's supercell is smaller than the phonons', and has harmonic constants of its own. A large share need not shift an element's mean frequency much.

| T (K) | All atoms of S7 | Cl | Pd | Tl |
| --- | --- | --- | --- | --- |
| 300 | 26% | 27% | 22% | 45% |

The bars cover the sampling alone. Incoherent scattering, absorption, scattering by several phonons and the modes' widths are left out, as is which Q and E an instrument can reach. With the force constants interpolated between the supercell's own wave vectors, S7 has imaginary modes down to 0.13i THz, which are left out of any sum that meets them. At q = (−1/4, 0, −3/8) in the conventional cell's reciprocal axes, interpolation gives 0.13i THz, and a supercell that holds that wave vector gives 0.18 THz. So that mode is an artefact of the interpolation. For Tl in S7 45% of the rms force isn't harmonic at 300 K, so that element's motion is rough from there. No separate long-range electric term is added to the phonons, so the splitting of longitudinal from transverse optical modes is missing at Γ and rough near it.

## Powder patterns and thermal motion of polymorph S7

DFT here is VASP in r²SCAN+rVV10.

The phonons here are calculated in the learned interatomic potential that was used for the structure search.

A powder pattern is how a laboratory would recognise the phase. The lines' places follow from the cell by Bragg's law, λ = 2d sin θ, and their strengths from the structure factor F = Σ f·exp(−2π² g·U·g)·exp(2πi g·r), summed over the atoms. Here g is the reciprocal vector of length 1/d, r an atom's place, U its tensor of mean square displacements, and f its scattering strength. For X-rays f starts at the atomic number and falls with sin θ/λ, and for neutrons it's a fixed length, which doesn't grow with the atomic number. Both come from standard tables for neutral, natural atoms. The wavelength is set to λ = 1.5406 Å (copper Kα₁) throughout.

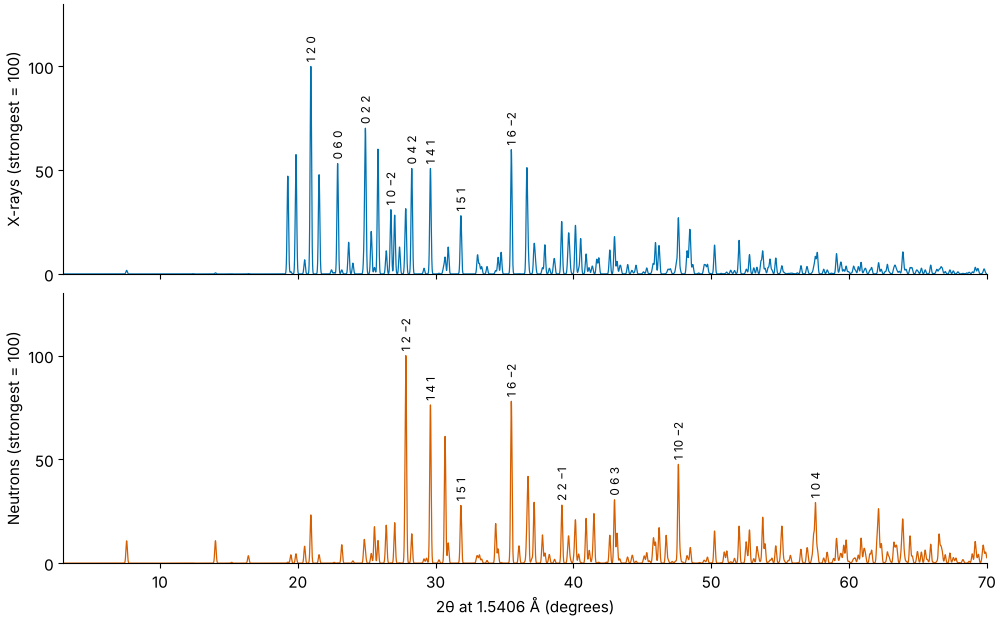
The calculated powder pattern of S7, for X-rays (top) and neutrons (bottom). Lines are given a full width of 0.12°, and some strong peaks are labelled, in the conventional cell of S7, by the reflection that adds the most at their top.

### Polymorph S7

DFT's static cell, in P2_1, has a = 4.708, b = 22.725 and c = 7.759 Å, with α = 90.0°, β = 105.9° and γ = 90.0°. The thermal strain comes from the learned potential's phonons in twelve strained cells. To first order it is the elastic compliance times Σ E·γ/V, where E is a mode's energy with its zero-point part, γ its Grüneisen tensor and V the volume. At 300 K that gives −0.27%, 2.47% and −0.15% along a, b and c. The cell then has a = 4.696, b = 23.286 and c = 7.747 Å, with α = 90.0°, β = 104.4° and γ = 90.0°, which is 2.8% larger in volume. The fractional coordinates are left as DFT's.

#### Thermal motion

An atom of mass m has U = Σ E·e·e*/(m·ω²), averaged over the mesh's wave vectors and summed over the branches, where E is a mode's energy with its zero-point part and e the atom's part of its eigenvector. These come from the learned potential's harmonic phonons, on a mesh of 16×10×4. A finite mesh misses a little of the longest waves' motion. At 300 K the distinct sites have the following, in Å², with B = 8π²U for the mean.

| Element and Wyckoff letter | x | y | z | Least U | Middle | Greatest | Mean U | B |
| --- | --- | --- | --- | --- | --- | --- | --- | --- |
| Cl a | 0.8378 | 0.9296 | 0.1846 | 0.0173 | 0.0303 | 0.0409 | 0.0295 | 2.33 |
| Cl a | 0.2437 | 0.9156 | 0.8323 | 0.0221 | 0.0303 | 0.0373 | 0.0299 | 2.36 |
| Cl a | 0.2452 | 0.5700 | 0.3304 | 0.0220 | 0.0304 | 0.0373 | 0.0299 | 2.36 |
| Cl a | 0.8393 | 0.5561 | 0.6828 | 0.0173 | 0.0303 | 0.0407 | 0.0294 | 2.32 |
| Cl a | 0.5336 | 0.9374 | 0.5068 | 0.0197 | 0.0212 | 0.0666 | 0.0358 | 2.83 |
| Cl a | 0.5354 | 0.5482 | 0.0050 | 0.0197 | 0.0212 | 0.0663 | 0.0357 | 2.82 |
| Cl a | 0.5259 | 0.6985 | 0.2523 | 0.0216 | 0.0461 | 0.0629 | 0.0435 | 3.44 |
| Cl a | 0.0747 | 0.6797 | 0.6027 | 0.0193 | 0.0360 | 0.0509 | 0.0354 | 2.80 |
| Cl a | 0.0735 | 0.8060 | 0.1044 | 0.0193 | 0.0360 | 0.0509 | 0.0354 | 2.79 |
| Cl a | 0.5246 | 0.7871 | 0.7540 | 0.0216 | 0.0461 | 0.0626 | 0.0434 | 3.43 |
| Pd a | 0.6595 | 0.8596 | 0.9671 | 0.0163 | 0.0227 | 0.0331 | 0.0240 | 1.90 |
| Pd a | 0.5008 | 0.4928 | 0.2491 | 0.0162 | 0.0205 | 0.0268 | 0.0212 | 1.67 |
| Pd a | 0.5009 | 0.4928 | 0.7491 | 0.0144 | 0.0181 | 0.0294 | 0.0207 | 1.63 |
| Pd a | 0.6608 | 0.6261 | 0.4653 | 0.0163 | 0.0228 | 0.0332 | 0.0241 | 1.90 |
| Tl a | 0.9067 | 0.6770 | 0.9755 | 0.0274 | 0.0428 | 0.0650 | 0.0451 | 3.56 |
| Tl a | 0.9051 | 0.8087 | 0.4767 | 0.0271 | 0.0428 | 0.0647 | 0.0449 | 3.54 |

| T (K) | Mean U of Cl | Mean U of Pd | Mean U of Tl |
| --- | --- | --- | --- |
| 0 | 0.0039 | 0.0019 | 0.0026 |
| 100 | 0.0125 | 0.0078 | 0.0152 |
| 200 | 0.0235 | 0.0151 | 0.0300 |
| 300 | 0.0348 | 0.0225 | 0.0450 |
| 400 | 0.0462 | 0.0299 | 0.0599 |
| 600 | 0.0690 | 0.0448 | 0.0899 |
| 900 | 0.1034 | 0.0671 | 0.1348 |

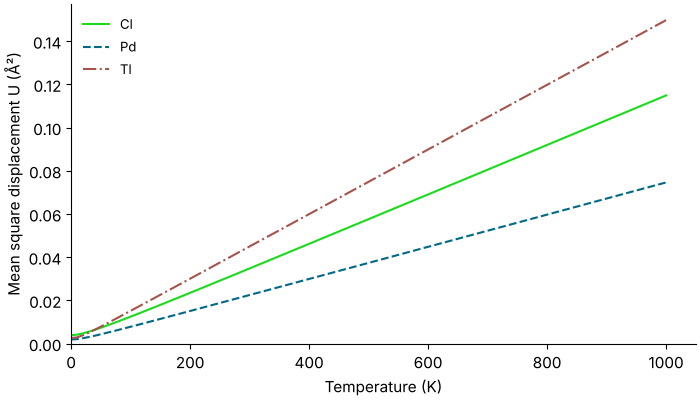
The harmonic mean square displacement along one direction in S7, averaged over directions and over each element's atoms. What remains at 0 K is zero-point motion.

#### The strongest X-ray line, worked through

For 1 2 0, d = 4.2364 Å, so 2θ = 20.95° and sin θ/λ = 0.1180 per Å. Each element's sum is over its atoms in the calculated cell of 32, and holds their phases and thermal factors.

| Element | f (electrons) | Sum, real part | Imaginary part |
| --- | --- | --- | --- |
| Cl | 14.66 | −0.541 | 0.046 |
| Pd | 42.21 | −3.657 | 0.345 |
| Tl | 75.48 | −2.088 | 0.196 |

Adding f times each sum gives |F| = 321.3 electrons. The line's strength is |F|² times the number of equivalent reflections, 4, times the Lorentz and polarisation factor (1 + cos²2θ)/(sin²θ·cos θ) = 57.6. Neutrons have the same form without the factor 1 + cos²2θ.

#### Lines

From 2θ = 3.1° to 70°, 259 distinct reflections reach 1% of the strongest for X-rays or for neutrons. These are the 150 strongest. Reflections that overlap are listed apart.

| h k l | d (Å) | 2θ (°) | Equivalents | X-ray F (electrons) | X-ray strength (strongest = 100) | Neutron F (fm) | Neutron strength (strongest = 100) |
| --- | --- | --- | --- | --- | --- | --- | --- |
| 0 2 0 | 11.6428 | 7.59 | 2 | 21.3 | 1.7 | 16.0 | 12.7 |
| 0 2 1 | 6.3074 | 14.03 | 4 | 15.7 | 0.5 | 20.8 | 12.8 |
| 0 3 1 | 5.3950 | 16.42 | 4 | 10.9 | 0.2 | 14.0 | 4.2 |
| 0 4 1 | 4.5996 | 19.28 | 4 | 202.3 | 47.1 | 6.0 | 0.6 |
| 1 0 0 | 4.5482 | 19.50 | 2 | 43.4 | 1.1 | 24.8 | 4.8 |
| 1 1 0 | 4.4639 | 19.87 | 4 | 230.6 | 57.5 | 19.0 | 5.3 |
| 1 1 −1 | 4.3286 | 20.50 | 4 | 82.1 | 6.8 | 26.2 | 9.6 |
| 1 2 0 | 4.2364 | 20.95 | 4 | 321.3 | 100.0 | 45.3 | 27.6 |
| 1 2 −1 | 4.1203 | 21.55 | 4 | 228.6 | 47.7 | 19.5 | 4.8 |
| 0 6 0 | 3.8809 | 22.90 | 2 | 363.4 | 53.2 | 6.0 | 0.2 |
| 1 3 −1 | 3.8313 | 23.20 | 4 | 49.8 | 1.9 | 30.9 | 10.5 |
| 0 0 2 | 3.7520 | 23.69 | 2 | 201.7 | 15.3 | 3.9 | 0.1 |
| 0 1 2 | 3.7042 | 24.00 | 4 | 84.4 | 5.2 | 11.2 | 1.3 |
| 1 4 0 | 3.5840 | 24.82 | 4 | 129.2 | 11.4 | 36.0 | 12.5 |
| 0 2 2 | 3.5711 | 24.91 | 4 | 316.9 | 67.7 | 21.8 | 4.6 |
| 1 4 −1 | 3.5129 | 25.33 | 4 | 177.3 | 20.5 | 24.4 | 5.5 |
| 1 1 1 | 3.4812 | 25.57 | 4 | 70.0 | 3.1 | 47.7 | 20.8 |
| 0 6 1 | 3.4472 | 25.82 | 4 | 309.9 | 60.1 | 38.0 | 12.9 |
| 1 2 1 | 3.3700 | 26.43 | 4 | 135.0 | 10.9 | 48.9 | 20.5 |
| 1 0 −2 | 3.3291 | 26.76 | 2 | 326.9 | 31.0 | 5.9 | 0.1 |
| 1 1 −2 | 3.2956 | 27.03 | 4 | 223.3 | 28.3 | 53.0 | 23.1 |
| 1 5 0 | 3.2539 | 27.39 | 4 | 153.1 | 13.0 | 5.0 | 0.2 |
| 1 3 1 | 3.2063 | 27.80 | 4 | 144.9 | 11.2 | 54.2 | 22.9 |
| 1 2 −2 | 3.2008 | 27.85 | 4 | 177.5 | 16.8 | 113.5 | 100.0 |
| 1 5 −1 | 3.2004 | 27.85 | 4 | 112.8 | 6.8 | 20.4 | 3.2 |
| 0 4 2 | 3.1537 | 28.28 | 4 | 313.5 | 50.7 | 47.2 | 16.8 |
| 1 4 1 | 3.0126 | 29.63 | 4 | 329.7 | 50.8 | 114.4 | 90.4 |
| 1 6 −1 | 2.9121 | 30.68 | 4 | 40.3 | 0.7 | 28.7 | 5.3 |
| 0 8 0 | 2.9107 | 30.69 | 2 | 183.2 | 7.3 | 144.3 | 67.3 |
| 1 4 −2 | 2.8899 | 30.92 | 4 | 174.2 | 12.9 | 42.7 | 11.6 |
| 1 5 1 | 2.8085 | 31.84 | 4 | 264.7 | 28.0 | 73.9 | 33.0 |
| 1 5 −2 | 2.7083 | 33.05 | 4 | 156.6 | 9.1 | 22.8 | 2.9 |
| 0 6 2 | 2.6975 | 33.18 | 4 | 114.0 | 4.8 | 28.9 | 4.7 |
| 1 7 −1 | 2.6547 | 33.74 | 4 | 100.7 | 3.6 | 16.8 | 1.5 |
| 1 6 1 | 2.6076 | 34.36 | 4 | 69.5 | 1.6 | 65.7 | 22.6 |
| 1 0 2 | 2.5948 | 34.54 | 2 | 218.2 | 8.0 | 55.9 | 8.1 |
| 1 1 2 | 2.5788 | 34.76 | 4 | 177.4 | 10.4 | 7.3 | 0.3 |
| 1 6 −2 | 2.5268 | 35.50 | 4 | 435.1 | 59.8 | 136.8 | 92.3 |
| 0 7 2 | 2.4891 | 36.05 | 4 | 17.2 | 0.1 | 45.2 | 9.8 |
| 1 8 0 | 2.4516 | 36.62 | 4 | 401.8 | 47.6 | 57.4 | 15.3 |
| 0 9 1 | 2.4460 | 36.71 | 4 | 85.3 | 2.1 | 50.9 | 12.0 |
| 0 2 3 | 2.4455 | 36.72 | 4 | 152.8 | 6.9 | 86.0 | 34.3 |
| 1 7 1 | 2.4179 | 37.15 | 4 | 215.7 | 13.3 | 87.5 | 34.8 |
| 1 2 −3 | 2.4124 | 37.24 | 4 | 140.7 | 5.6 | 3.2 | 0.0 |
| 0 3 3 | 2.3807 | 37.76 | 4 | 103.6 | 3.0 | 60.5 | 16.1 |
| 1 4 2 | 2.3700 | 37.93 | 4 | 226.6 | 14.0 | 36.3 | 5.8 |
| 1 3 −3 | 2.3502 | 38.27 | 4 | 97.6 | 2.6 | 30.3 | 4.0 |
| 0 10 0 | 2.3286 | 38.64 | 2 | 205.0 | 5.5 | 32.2 | 2.2 |
| 0 8 2 | 2.2998 | 39.14 | 4 | 228.7 | 13.3 | 18.0 | 1.3 |
| 0 4 3 | 2.2981 | 39.17 | 4 | 84.8 | 1.8 | 61.0 | 15.4 |
| 2 2 −1 | 2.2981 | 39.17 | 4 | 209.9 | 11.2 | 63.6 | 16.7 |
| 2 0 0 | 2.2741 | 39.60 | 2 | 187.3 | 4.4 | 50.0 | 5.0 |
| 1 4 −3 | 2.2706 | 39.66 | 4 | 254.7 | 16.0 | 55.7 | 12.5 |
| 1 5 2 | 2.2667 | 39.73 | 4 | 137.5 | 4.7 | 18.0 | 1.3 |
| 1 9 0 | 2.2489 | 40.06 | 4 | 31.6 | 0.2 | 33.4 | 4.4 |
| 2 3 −1 | 2.2441 | 40.15 | 4 | 302.2 | 22.0 | 76.1 | 22.8 |
| 2 2 0 | 2.2319 | 40.38 | 4 | 26.1 | 0.2 | 32.5 | 4.1 |
| 0 10 1 | 2.2239 | 40.53 | 4 | 268.1 | 16.9 | 9.8 | 0.4 |
| 0 5 3 | 2.2036 | 40.92 | 4 | 200.9 | 9.3 | 81.3 | 25.2 |
| 1 8 −2 | 2.1913 | 41.16 | 4 | 47.1 | 0.5 | 36.3 | 5.0 |
| 2 4 −1 | 2.1745 | 41.49 | 4 | 2.2 | 0.0 | 86.6 | 27.9 |
| 2 2 −2 | 2.1643 | 41.70 | 4 | 177.7 | 7.0 | 6.6 | 0.2 |
| 1 6 2 | 2.1571 | 41.85 | 4 | 186.9 | 7.7 | 11.8 | 0.5 |
| 2 3 −2 | 2.1190 | 42.63 | 4 | 123.1 | 3.2 | 33.7 | 4.0 |
| 2 4 0 | 2.1182 | 42.65 | 4 | 200.7 | 8.5 | 58.4 | 12.1 |
| 0 6 3 | 2.1025 | 42.99 | 4 | 294.5 | 17.9 | 101.7 | 36.2 |
| 2 5 −1 | 2.0939 | 43.17 | 4 | 171.8 | 6.0 | 70.1 | 17.1 |
| 1 10 −1 | 2.0587 | 43.95 | 4 | 141.2 | 3.9 | 24.9 | 2.1 |
| 2 1 1 | 2.0323 | 44.55 | 4 | 147.2 | 4.1 | 18.5 | 1.1 |
| 2 6 −1 | 2.0066 | 45.15 | 4 | 31.6 | 0.2 | 33.9 | 3.7 |
| 0 7 3 | 1.9992 | 45.33 | 4 | 125.3 | 2.9 | 43.4 | 6.0 |
| 1 7 −3 | 1.9810 | 45.77 | 4 | 137.7 | 3.4 | 38.0 | 4.5 |
| 0 10 2 | 1.9785 | 45.83 | 4 | 118.7 | 2.5 | 61.4 | 11.8 |
| 2 3 1 | 1.9731 | 45.96 | 4 | 290.9 | 15.0 | 61.1 | 11.6 |
| 1 2 3 | 1.9639 | 46.19 | 4 | 198.2 | 6.9 | 42.5 | 5.6 |
| 2 6 0 | 1.9621 | 46.23 | 4 | 216.8 | 8.2 | 72.7 | 16.3 |
| 1 10 1 | 1.9422 | 46.73 | 4 | 25.4 | 0.1 | 72.3 | 15.8 |
| 2 2 −3 | 1.9134 | 47.48 | 4 | 166.8 | 4.6 | 7.4 | 0.2 |
| 1 10 −2 | 1.9081 | 47.62 | 4 | 340.0 | 19.0 | 131.3 | 50.5 |
| 1 11 −1 | 1.9080 | 47.62 | 4 | 213.5 | 7.5 | 43.5 | 5.5 |
| 1 1 −4 | 1.9033 | 47.75 | 4 | 109.7 | 2.0 | 40.4 | 4.7 |
| 1 4 3 | 1.8851 | 48.24 | 4 | 139.8 | 3.1 | 36.7 | 3.9 |
| 1 2 −4 | 1.8845 | 48.25 | 4 | 214.1 | 7.3 | 2.4 | 0.0 |
| 0 12 1 | 1.8787 | 48.41 | 4 | 238.3 | 9.0 | 6.9 | 0.1 |
| 2 7 0 | 1.8773 | 48.45 | 4 | 186.8 | 5.5 | 6.0 | 0.1 |
| 0 0 4 | 1.8760 | 48.49 | 2 | 383.3 | 11.6 | 78.8 | 8.8 |
| 2 4 −3 | 1.8403 | 49.49 | 4 | 163.1 | 4.0 | 24.4 | 1.6 |
| 2 7 −2 | 1.8366 | 49.60 | 4 | 160.1 | 3.8 | 14.5 | 0.6 |
| 1 5 3 | 1.8319 | 49.73 | 4 | 170.6 | 4.3 | 27.6 | 2.1 |
| 1 4 −4 | 1.8146 | 50.24 | 4 | 197.1 | 5.6 | 59.2 | 9.4 |
| 1 11 1 | 1.8142 | 50.25 | 4 | 239.8 | 8.3 | 58.4 | 9.1 |
| 2 5 −3 | 1.7907 | 50.96 | 4 | 23.4 | 0.1 | 46.5 | 5.7 |
| 1 12 0 | 1.7848 | 51.14 | 4 | 31.3 | 0.1 | 43.4 | 4.9 |
| 2 8 −2 | 1.7564 | 52.02 | 4 | 344.4 | 15.9 | 89.0 | 20.0 |
| 2 2 2 | 1.7406 | 52.53 | 4 | 31.7 | 0.1 | 62.7 | 9.8 |
| 1 10 2 | 1.7330 | 52.78 | 4 | 267.0 | 9.3 | 86.7 | 18.5 |
| 2 3 2 | 1.7168 | 53.32 | 4 | 158.9 | 3.2 | 61.2 | 9.1 |
| 1 6 −4 | 1.7135 | 53.43 | 4 | 3.4 | 0.0 | 39.9 | 3.9 |
| 2 9 0 | 1.7081 | 53.61 | 4 | 211.7 | 5.6 | 18.4 | 0.8 |
| 0 10 3 | 1.7043 | 53.74 | 4 | 295.1 | 10.8 | 104.5 | 26.2 |
| 1 12 1 | 1.6994 | 53.91 | 4 | 147.7 | 2.7 | 67.8 | 11.0 |
| 0 6 4 | 1.6890 | 54.27 | 4 | 240.9 | 7.1 | 26.8 | 1.7 |
| 2 9 −2 | 1.6772 | 54.68 | 4 | 217.4 | 5.7 | 61.6 | 8.8 |
| 1 13 0 | 1.6666 | 55.06 | 4 | 76.2 | 0.7 | 51.9 | 6.2 |
| 2 0 −4 | 1.6645 | 55.13 | 2 | 244.9 | 3.5 | 116.9 | 15.7 |
| 0 14 0 | 1.6633 | 55.18 | 2 | 67.7 | 0.3 | 65.9 | 5.0 |
| 2 2 −4 | 1.6478 | 55.74 | 4 | 53.2 | 0.3 | 40.6 | 3.7 |
| 2 10 0 | 1.6269 | 56.52 | 4 | 174.1 | 3.4 | 47.5 | 5.0 |
| 0 11 3 | 1.6159 | 56.94 | 4 | 168.6 | 3.1 | 53.2 | 6.2 |
| 2 8 −3 | 1.6142 | 57.01 | 4 | 94.0 | 1.0 | 45.7 | 4.6 |
| 2 6 2 | 1.6032 | 57.43 | 4 | 152.9 | 2.5 | 83.5 | 15.1 |
| 2 4 −4 | 1.6004 | 57.54 | 4 | 200.8 | 4.3 | 47.3 | 4.8 |
| 1 0 4 | 1.5997 | 57.57 | 2 | 270.6 | 3.9 | 163.0 | 28.5 |
| 1 8 −4 | 1.5967 | 57.69 | 4 | 236.9 | 6.0 | 21.9 | 1.0 |
| 1 1 4 | 1.5959 | 57.72 | 4 | 170.6 | 3.1 | 41.7 | 3.7 |
| 1 9 3 | 1.5786 | 58.41 | 4 | 127.3 | 1.7 | 54.5 | 6.2 |
| 1 14 0 | 1.5621 | 59.09 | 4 | 309.5 | 9.6 | 81.5 | 13.7 |
| 1 12 2 | 1.5540 | 59.43 | 4 | 216.2 | 4.6 | 46.5 | 4.4 |
| 3 2 −1 | 1.5495 | 59.62 | 4 | 141.5 | 2.0 | 62.1 | 7.9 |
| 3 0 −2 | 1.5455 | 59.79 | 2 | 276.5 | 3.7 | 114.1 | 13.2 |
| 1 12 −3 | 1.5249 | 60.68 | 4 | 191.8 | 3.5 | 45.2 | 4.0 |
| 0 14 2 | 1.5205 | 60.87 | 4 | 242.9 | 5.5 | 83.3 | 13.7 |
| 3 0 0 | 1.5161 | 61.07 | 2 | 93.2 | 0.4 | 70.9 | 4.9 |
| 2 8 2 | 1.5063 | 61.51 | 4 | 138.9 | 1.8 | 50.9 | 5.0 |
| 2 12 −1 | 1.4948 | 62.04 | 4 | 38.7 | 0.1 | 82.9 | 13.2 |
| 1 4 −5 | 1.4924 | 62.15 | 4 | 245.5 | 5.4 | 122.7 | 28.8 |
| 2 10 −3 | 1.4904 | 62.24 | 4 | 18.3 | 0.0 | 47.6 | 4.3 |
| 1 14 −2 | 1.4879 | 62.36 | 4 | 98.1 | 0.9 | 49.7 | 4.7 |
| 2 3 3 | 1.4789 | 62.78 | 4 | 224.1 | 4.4 | 54.8 | 5.7 |
| 2 11 1 | 1.4690 | 63.25 | 4 | 114.5 | 1.1 | 66.4 | 8.2 |
| 3 4 0 | 1.4671 | 63.34 | 4 | 191.4 | 3.2 | 46.0 | 3.9 |
| 3 1 −3 | 1.4656 | 63.42 | 4 | 114.9 | 1.1 | 46.2 | 4.0 |
| 1 15 −1 | 1.4641 | 63.49 | 4 | 121.5 | 1.3 | 57.7 | 6.2 |
| 3 2 −3 | 1.4569 | 63.84 | 4 | 98.7 | 0.8 | 59.1 | 6.4 |
| 0 13 3 | 1.4563 | 63.87 | 4 | 93.6 | 0.7 | 48.5 | 4.3 |
| 0 16 0 | 1.4553 | 63.91 | 2 | 408.0 | 7.0 | 139.9 | 18.0 |
| 0 4 5 | 1.4533 | 64.02 | 4 | 131.8 | 1.5 | 45.7 | 3.8 |
| 2 8 −4 | 1.4450 | 64.43 | 4 | 183.4 | 2.8 | 92.4 | 15.5 |
| 0 15 2 | 1.4344 | 64.96 | 4 | 5.5 | 0.0 | 53.1 | 5.1 |
| 0 16 1 | 1.4287 | 65.25 | 4 | 157.9 | 2.0 | 56.5 | 5.7 |
| 2 13 −1 | 1.4233 | 65.53 | 4 | 149.1 | 1.8 | 55.0 | 5.4 |
| 2 2 −5 | 1.4157 | 65.93 | 4 | 230.2 | 4.2 | 78.0 | 10.7 |
| 2 10 2 | 1.4042 | 66.54 | 4 | 158.1 | 1.9 | 89.3 | 13.8 |
| 1 8 4 | 1.4019 | 66.66 | 4 | 127.1 | 1.2 | 64.9 | 7.3 |
| 3 3 1 | 1.3960 | 66.98 | 4 | 123.5 | 1.2 | 53.1 | 4.8 |
| 2 13 −2 | 1.3897 | 67.32 | 4 | 154.7 | 1.8 | 53.5 | 4.9 |
| 1 12 −4 | 1.3611 | 68.93 | 4 | 17.5 | 0.0 | 47.8 | 3.8 |
| 3 5 1 | 1.3575 | 69.14 | 4 | 163.0 | 1.9 | 76.3 | 9.6 |
| 0 17 1 | 1.3475 | 69.73 | 4 | 78.6 | 0.4 | 72.2 | 8.5 |
| 3 8 0 | 1.3446 | 69.90 | 4 | 64.1 | 0.3 | 55.8 | 5.1 |

### Limits

As a test, six supercells were drawn from the harmonic phonons' own distribution of displacements, with zero-point motion. This is the rms force that the harmonic constants miss in them, as a share of the whole, at the first of 100, 300 and 600 K where it passes 40%. The test's supercell is smaller than the phonons', and has harmonic constants of its own. A large share need not shift an element's mean frequency much.

| T (K) | All atoms of S7 | Cl | Pd | Tl |
| --- | --- | --- | --- | --- |
| 300 | 26% | 27% | 22% | 45% |

Texture, absorption, anomalous scattering and diffuse scattering are left out. With the force constants interpolated between the supercell's own wave vectors, S7 has imaginary modes down to 0.13i THz, which are left out of any sum that meets them. At q = (−1/4, 0, −3/8) in the conventional cell's reciprocal axes, interpolation gives 0.13i THz, and a supercell that holds that wave vector gives 0.18 THz. So that mode is an artefact of the interpolation. For Tl in S7 45% of the rms force isn't harmonic at 300 K, so that element's motion is rough from there. No separate long-range electric term is added to the phonons, so the splitting of longitudinal from transverse optical modes is missing at Γ and rough near it.



Further known sources of error: the mesh of k-points or wave vectors; the form of the fit or interpolation.

## Local structure and the atoms' vibrations of polymorph S7

The phonons here are calculated in the learned interatomic potential that was used for the structure search.

Total scattering and X-ray absorption fine structure see distances between atoms, blurred by vibration. Neighbours tend to move together, so the blur is less than their separate motions would give. For two atoms joined by the unit vector d, the mean square relative displacement is σ² = d·U₁·d + d·U₂·d − 2⟨(d·u₁)(d·u₂)⟩, where U is an atom's own mean square displacement and the last term is summed over all the phonons with their phases.

### Polymorph S7

The phonons are the learned potential's, from a supercell of 1600 atoms and a mesh of 16×10×4 wave vectors. Distances are those of its static structure, with no thermal expansion.

#### Near contacts

Each row is a set of contacts that symmetry makes equal, in the first shell of its two elements. Two elements are listed if their shortest distance is within 1.25 times the larger of their nearest-neighbour distances. A shell ends at the widest gap in their distances that begins within 1.35 times the shortest. σ² is in Å². The last column is the share of the two atoms' separate motion at 300 K that their moving together removes.

| Pair | Length (Å) | In the primitive cell | σ² at 20 K | σ² at 100 K | σ² at 200 K | σ² at 300 K | σ² at 450 K | σ² at 600 K | Correlation |
| --- | --- | --- | --- | --- | --- | --- | --- | --- | --- |
| Pd–Cl | 2.279 | 4 | 0.0019 | 0.0019 | 0.0023 | 0.0029 | 0.0039 | 0.0051 | 95% |
| Pd–Cl | 2.281 | 4 | 0.0019 | 0.0020 | 0.0023 | 0.0030 | 0.0040 | 0.0052 | 94% |
| Pd–Cl | 2.295 | 4 | 0.0019 | 0.0020 | 0.0025 | 0.0032 | 0.0043 | 0.0056 | 92% |
| Pd–Cl | 2.297 | 4 | 0.0020 | 0.0021 | 0.0025 | 0.0032 | 0.0044 | 0.0057 | 92% |
| Pd–Cl | 2.298 | 4 | 0.0020 | 0.0020 | 0.0025 | 0.0032 | 0.0044 | 0.0056 | 93% |
| Pd–Cl | 2.300 | 4 | 0.0020 | 0.0021 | 0.0025 | 0.0033 | 0.0045 | 0.0058 | 93% |
| Pd–Cl | 2.301 | 4 | 0.0020 | 0.0021 | 0.0026 | 0.0033 | 0.0046 | 0.0059 | 91% |
| Pd–Cl | 2.325 | 4 | 0.0022 | 0.0023 | 0.0028 | 0.0037 | 0.0051 | 0.0066 | 94% |
| Tl–Cl | 3.086 | 4 | 0.0048 | 0.0087 | 0.0155 | 0.0227 | 0.0337 | 0.0447 | 57% |
| Tl–Cl | 3.142 | 4 | 0.0051 | 0.0102 | 0.0186 | 0.0274 | 0.0407 | 0.0541 | 74% |
| Tl–Cl | 3.190 | 4 | 0.0059 | 0.0110 | 0.0201 | 0.0295 | 0.0439 | 0.0584 | 73% |
| Tl–Cl | 3.200 | 4 | 0.0057 | 0.0109 | 0.0198 | 0.0292 | 0.0434 | 0.0577 | 68% |
| Tl–Cl | 3.275 | 4 | 0.0064 | 0.0148 | 0.0278 | 0.0411 | 0.0613 | 0.0815 | 54% |
| Tl–Cl | 3.456 | 4 | 0.0049 | 0.0111 | 0.0205 | 0.0302 | 0.0449 | 0.0597 | 49% |
| Tl–Cl | 3.494 | 4 | 0.0063 | 0.0145 | 0.0271 | 0.0402 | 0.0599 | 0.0797 | 38% |
| Tl–Cl | 3.670 | 4 | 0.0075 | 0.0218 | 0.0418 | 0.0621 | 0.0928 | 0.1236 | 24% |

Where a shell is narrow, a measurement sees its thermal σ² and the static variance of its lengths added together. By kind, and split at any gap of over 0.2 Å, these are:

| Pair | Contacts in the primitive cell | Mean length (Å) | Static variance (Å²) | Thermal σ² at 20 K (Å²) | At 300 K | Range of lengths (Å) | Range of σ² at 300 K |
| --- | --- | --- | --- | --- | --- | --- | --- |
| Pd–Cl | 32 | 2.297 | 0.0002 | 0.0020 | 0.0032 | 2.279 to 2.325 | 0.0029 to 0.0037 |
| Tl–Cl | 32 | 3.314 | 0.0363 | 0.0058 | 0.0353 | 3.086 to 3.670 | 0.0227 to 0.0621 |

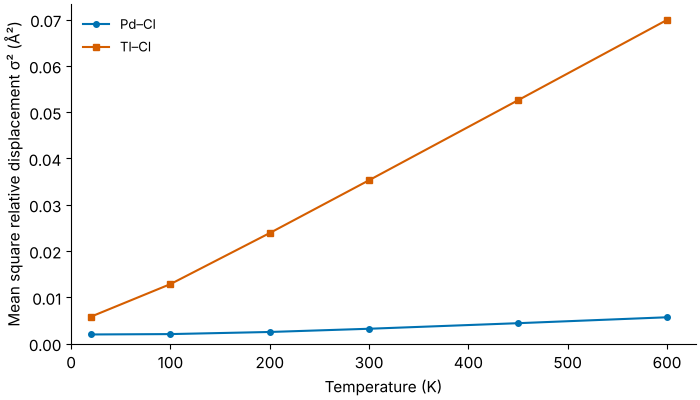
The mean σ² of each kind of near contact in S7. A stiff bond has a small value that rises slowly.

#### Pair distribution

Every pair within 13.5 Å adds a Gaussian of variance σ² at its distance. With ρᵢⱼ(r) the pairs of two elements per Å and per atom, each counted from both of its atoms, ρ the atoms per Å³ and w an element's weight, G(r) = Σ wᵢ·wⱼ·ρᵢⱼ(r)/(⟨w⟩²·r) − 4πr·ρ. Here ρ = 1/25.107. For X-rays w is taken as the atomic number, and for neutrons it is the natural element's scattering length in pymatgen's table. At 300 K, in 1/Å²:

| r (Å) | X-rays | neutrons |
| --- | --- | --- |
| 1.20 | −0.60 | −0.60 |
| 1.30 | −0.65 | −0.65 |
| 1.40 | −0.70 | −0.70 |
| 1.50 | −0.75 | −0.75 |
| 1.60 | −0.80 | −0.80 |
| 1.70 | −0.85 | −0.85 |
| 1.80 | −0.90 | −0.90 |
| 1.90 | −0.95 | −0.95 |
| 2.00 | −1.00 | −1.00 |
| 2.10 | −1.04 | −1.04 |
| 2.20 | 0.06 | 0.09 |
| 2.30 | 3.34 | 3.46 |
| 2.40 | −0.31 | −0.29 |
| 2.50 | −1.24 | −1.24 |
| 2.60 | −1.30 | −1.30 |
| 2.70 | −1.32 | −1.32 |
| 2.80 | −1.26 | −1.27 |
| 2.90 | −1.03 | −1.00 |
| 3.00 | −0.56 | −0.24 |
| 3.10 | 0.03 | 1.10 |
| 3.20 | 0.48 | 2.26 |
| 3.30 | 0.72 | 2.40 |
| 3.40 | 0.65 | 1.59 |
| 3.50 | 0.25 | 0.67 |
| 3.60 | −0.14 | 0.17 |
| 3.70 | −0.09 | −0.05 |
| 3.80 | 0.32 | −0.15 |
| 3.90 | 0.19 | −0.34 |
| 4.00 | −0.36 | −0.61 |
| 4.10 | −0.56 | −0.76 |
| 4.20 | −0.41 | −0.75 |
| 4.30 | −0.13 | −0.61 |
| 4.40 | 0.11 | −0.39 |
| 4.50 | 0.46 | 0.40 |
| 4.60 | 0.91 | 1.36 |
| 4.70 | 0.92 | 0.58 |
| 4.80 | 0.83 | 0.13 |
| 4.90 | 0.65 | 0.02 |
| 5.00 | 0.50 | −0.10 |
| 5.10 | 0.48 | −0.13 |
| 5.20 | 0.53 | −0.06 |
| 5.30 | 0.39 | −0.07 |
| 5.40 | 0.01 | −0.24 |
| 5.50 | −0.34 | −0.39 |
| 5.60 | −0.44 | −0.38 |
| 5.70 | −0.32 | −0.23 |
| 5.80 | −0.08 | −0.02 |
| 5.90 | 0.13 | 0.09 |
| 6.00 | 0.19 | 0.07 |
| 6.10 | 0.15 | 0.06 |
| 6.20 | 0.03 | 0.09 |
| 6.30 | −0.15 | 0.07 |
| 6.40 | −0.35 | −0.01 |
| 6.50 | −0.52 | −0.13 |
| 6.60 | −0.61 | −0.24 |
| 6.70 | −0.63 | −0.30 |
| 6.80 | −0.57 | −0.28 |
| 6.90 | −0.50 | −0.19 |
| 7.00 | −0.47 | −0.06 |
| 7.10 | −0.40 | 0.08 |
| 7.20 | −0.21 | 0.26 |
| 7.30 | 0.13 | 0.49 |
| 7.40 | 0.56 | 0.74 |
| 7.50 | 0.98 | 0.88 |
| 7.60 | 1.25 | 0.80 |
| 7.70 | 1.20 | 0.53 |
| 7.80 | 0.82 | 0.21 |
| 7.90 | 0.30 | −0.07 |
| 8.00 | −0.16 | −0.27 |

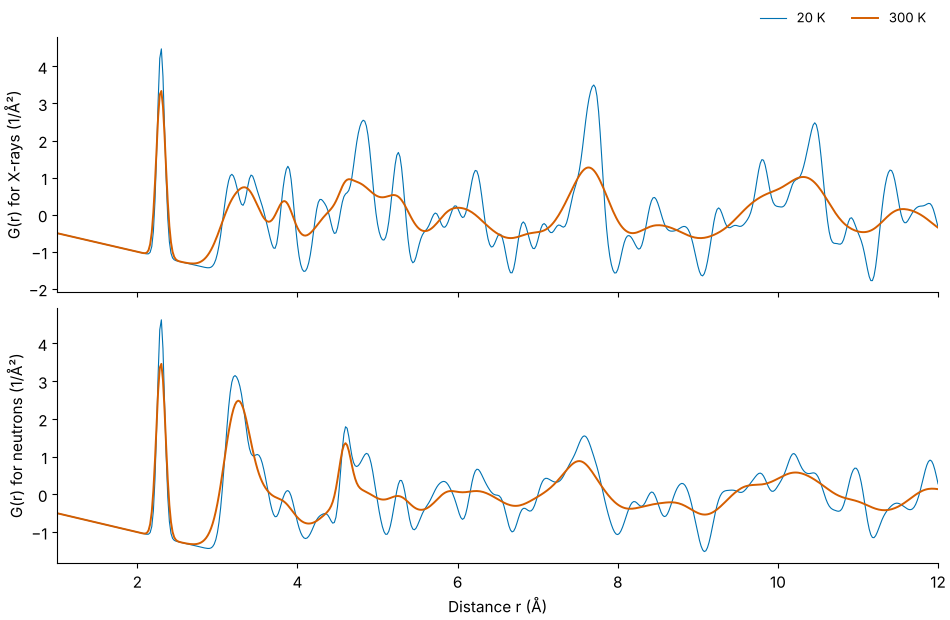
The reduced pair distribution function of S7 at 20 and 300 K, weighted for X-rays and for neutrons. The peaks' widths come from harmonic vibration alone, with no instrument's blur.

#### Kinetic energies and isotopes

An atom's kinetic energy K is half of its share of every mode's energy, and its mean force constant is its mass times its mean square angular frequency. K exceeds the classical 3kT/2 by an amount that, when hot, goes as the force constant over the mass, so among one element's sites the stiffest draws the heavy isotopes most. Modes too soft to count elsewhere are given their classical energy here. For a nominal isotope one unit heavier than the element's mean mass m, whether or not it has one, ln β = (K/kT − 3/2)/(m + 1), to first order in the mass. For the first site below at 300 K that is (43.435/25.852 − 1.5)/(35.45 + 1) = 4.94×10⁻³. Between two phases at equilibrium the difference of their 1000 ln β is the vibrational part of the fractionation, per thousand. In the heaviest elements the nucleus's size matters more.

| Element | Atoms | Nearest neighbour (Å) | K at 20 K (meV) | K at 300 K | K at 600 K | Force constant (N/m) | 1000 ln β at 300 K | At 600 K |
| --- | --- | --- | --- | --- | --- | --- | --- | --- |
| Cl | 4 | 2.295 | 21.375 | 43.435 | 79.950 | 136 | 4.94 | 1.27 |
| Cl | 4 | 2.298 | 20.693 | 42.997 | 79.715 | 122 | 4.48 | 1.15 |
| Cl | 4 | 2.297 | 20.518 | 43.190 | 79.823 | 129 | 4.68 | 1.20 |
| Cl | 4 | 2.281 | 16.216 | 41.686 | 79.044 | 84 | 3.09 | 0.79 |
| Cl | 4 | 2.279 | 16.680 | 41.817 | 79.112 | 88 | 3.22 | 0.83 |
| Pd | 4 | 2.279 | 14.978 | 41.608 | 79.010 | 248 | 1.02 | 0.26 |
| Pd | 2 | 2.297 | 15.215 | 41.587 | 78.997 | 245 | 1.01 | 0.26 |
| Pd | 2 | 2.295 | 15.324 | 41.583 | 78.995 | 245 | 1.01 | 0.26 |
| Tl | 4 | 3.086 | 4.387 | 38.937 | 77.635 | 26 | 0.03 | 0.01 |

### Limits

As a test, six supercells were drawn from the harmonic phonons' own distribution of displacements, with zero-point motion. This is the rms force that the harmonic constants miss in them, as a share of the whole, at the first of 100, 300 and 600 K where it passes 40%. The test's supercell is smaller than the phonons', and has harmonic constants of its own. A large share need not shift an element's mean frequency much.

| T (K) | All atoms of S7 | Cl | Pd | Tl |
| --- | --- | --- | --- | --- |
| 300 | 26% | 27% | 22% | 45% |

The motion is harmonic, so the peaks are symmetric. These values have no error bar of their own. With the force constants interpolated between the supercell's own wave vectors, S7 has imaginary modes down to 0.13i THz, which are left out of any sum that meets them. At q = (−1/4, 0, −3/8) in the conventional cell's reciprocal axes, interpolation gives 0.13i THz, and a supercell that holds that wave vector gives 0.18 THz. So that mode is an artefact of the interpolation. For Tl in S7 45% of the rms force isn't harmonic at 300 K, so that element's motion is rough from there. No separate long-range electric term is added to the phonons, so the splitting of longitudinal from transverse optical modes is missing at Γ and rough near it.

## Optical properties of TlPd2Cl5 in polymorph S7

It is one ordered structure, in space group P21.

#### Set-up

The cell has 32 atoms, and these vectors in Å, which fix the axes x, y and z and all fractional coordinates: a₁ = (-4.7079, 0.0000, -0.0157); a₂ = (2.1516, 0.0000, -7.4544); a₃ = (0.0000, -22.7246, 0.0000). The ground state is that of r²SCAN+rVV10 in VASP, at 600 eV on a 4×3×1 mesh, with 344 valence electrons.

```
       N       E                     dE             d eps       ncg     rms          rms(c)
DAV:   1    -0.520131432572E+03   -0.52013E+03   -0.66860E+00  3556   0.123E+01    0.331E+00
DAV:   2    -0.520172318311E+03   -0.40886E-01   -0.57016E-01  5048   0.428E+00    0.291E+00
DAV:   3    -0.520176062033E+03   -0.37437E-02   -0.31814E-02  5074   0.106E+00    0.206E+00
DAV:   4    -0.520181216260E+03   -0.51542E-02   -0.11087E-02  4736   0.862E-01    0.519E-01
DAV:   5    -0.520180963514E+03    0.25275E-03   -0.30361E-03  4760   0.482E-01    0.159E-01
DAV:   6    -0.520181032691E+03   -0.69176E-04   -0.91014E-04  4864   0.117E-01    0.804E-02
DAV:   7    -0.520181035165E+03   -0.24748E-05   -0.51385E-05  3000   0.560E-02
   1 F= -.52018104E+03 E0= -.52018104E+03  d E =-.231290E-13
```

Its density was then held while many empty bands were found on other meshes. ε₂ is the sum of the squared dipoles of all the vertical transitions at each energy, integrated by tetrahedra, and ε₁ follows from it by the Kramers–Kronig relation. This treats electrons and holes as independent, so it has no excitons, no local fields and no transitions that need a phonon. These are the optical run's main settings.

```
ENCUT = 600
NBANDS = 400
ISMEAR = -5
SIGMA = 0.03
METAGGA = R2SCAN
LUSE_VDW = True
BPARAM = 11.95
CPARAM = 0.0093
ICHARG = 11
LOPTICS = True
OMEGAMAX = 120
NEDOS = 12001
CSHIFT = 1e-06
```

#### Convergence

On the 4×3×1 mesh VASP's real part begins with the static tensor:

```
  frequency dependent      REAL DIELECTRIC FUNCTION (independent particle, no local field effects) density-density
     E(ev)        X           Y           Z          XY          YZ          ZX
    0.000000    5.260584    6.537684    5.990011    0.000000    0.000000   -0.199932
```

On the 6×4×2 mesh VASP's real part begins with the static tensor:

```
  frequency dependent      REAL DIELECTRIC FUNCTION (independent particle, no local field effects) density-density
     E(ev)        X           Y           Z          XY          YZ          ZX
    0.000000    5.263115    6.480221    5.945031    0.000000    0.000000   -0.203307
```

| Mesh | Distinct points | Bands | Complete to (eV) | Least direct gap (eV) | ε₁(0) along x | Along y | Along z | Mean |
| --- | --- | --- | --- | --- | --- | --- | --- | --- |
| 4×3×1 | 7 | 400 | 23.61 | 1.255 | 5.261 | 6.538 | 5.990 | 5.929 |
| 6×4×2 | 28 | 400 | 23.53 | 1.255 | 5.263 | 6.480 | 5.945 | 5.896 |

A run is complete up to its top band's lowest level, measured from the valence top. VASP rounds the number of bands up to suit its processors, so two meshes can have unlike numbers. The finer mesh is the one used from here on. As a check, the static limit was also summed directly from the dipoles at the mesh's points, as ε = 1 + (8π e²/V) Σ w r²/ΔE, where r² is the squared dipole as a mean over x, y and z, with e² = 14.400 eV Å, V = 798.28 Å³ and w each point's weight with its spins. That gives 5.901, against 5.896 from VASP. Up to 21 eV, where both runs are complete, this sum is 5.816 on the coarser mesh and 5.820 on the finer. The table shows how this sum and the oscillator strengths build up with the transitions' energy.

| Up to (eV) | ε₁(0) so far | Electrons' worth of strength |
| --- | --- | --- |
| 2 | 1.504 | 0.86 |
| 3 | 2.406 | 4.08 |
| 4 | 2.929 | 7.67 |
| 5 | 3.375 | 13.00 |
| 6 | 3.841 | 21.20 |
| 7 | 4.257 | 31.17 |
| 8 | 4.519 | 39.65 |
| 9 | 4.706 | 47.43 |
| 10 | 4.847 | 54.79 |
| 12 | 5.163 | 76.91 |
| 14 | 5.413 | 101.20 |
| 16 | 5.618 | 127.75 |
| 18 | 5.731 | 146.59 |
| 20 | 5.798 | 160.40 |
| 22 | 5.837 | 170.38 |
| 24 | 5.863 | 178.20 |
| 26 | 5.876 | 182.83 |
| 28 | 5.882 | 185.35 |
| 30 | 5.887 | 187.67 |
| all | 5.901 | 202.38 |

A complete set of bands would give about the cell's 344 electrons, so 142 are missing, all in transitions above 23.53 eV. One electron's strength at the energy ΔE adds (4π e² ħ²/mV)/ΔE² = 1.73 eV²/ΔE² to the static permittivity. So the permittivity here is too low, by at most 142 × 1.73/23.53² = 0.44, and by less as far as those transitions lie higher.

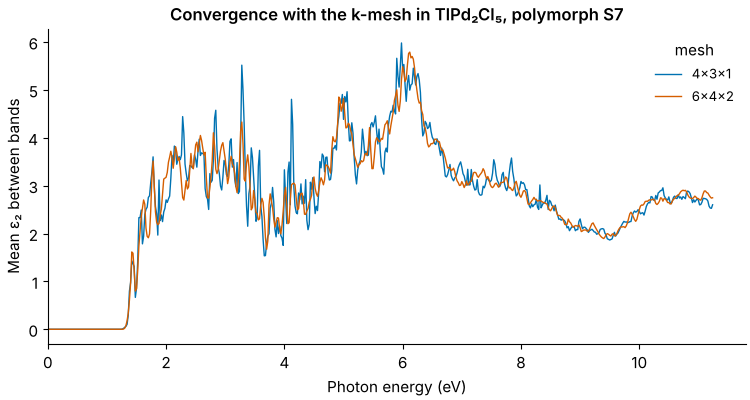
The mean ε₂ of transitions between bands on each k-mesh, as calculated, with no shift and no further smoothing.

#### The gap

The band edges were sought on the finer mesh and in a further run at the held density, at Γ and at the band edges' own points. These are VASP's levels in eV round the gap, where the edges and the least direct gap lie.

```
 k-point     1 :       0.0000    0.0000    0.0000
  band No.  band energies     occupation
    171       1.6608      2.00000
    172       1.7355      2.00000
    173       2.9902      0.00000
    174       3.0079      0.00000
 k-point     2 :       0.2000    0.3333    0.0000
  band No.  band energies     occupation
    171       1.5159      2.00000
    172       1.5651      2.00000
    173       2.9520      0.00000
    174       2.9858      0.00000
```

So r²SCAN+rVV10 has the valence top at Γ and the conduction bottom at (0.2, 0.333, 0), and its gap is 2.9520 − 1.7355 = 1.216 eV. The least direct gap is 1.255 eV, at Γ.

A semilocal functional tends to make gaps too narrow, so the levels were calculated again in the hybrid HSE06. A gap needs fewer k-points than a spectrum does. It was run at 500 eV on a 4×2×1 mesh, with the band edges' own points added at no weight where the mesh lacks them. r²SCAN was run first with the same settings and no rVV10, to give the starting orbitals and a gap to compare with.

```
 k-point     1 :       0.0000    0.0000    0.0000
  band No.  band energies     occupation
    171       1.6736      2.00000
    172       1.7467      2.00000
    173       3.0068      0.00000
    174       3.0243      0.00000
 k-point     7 :       0.2000    0.3333    0.0000
  band No.  band energies     occupation
    171       1.5306      2.00000
    172       1.5788      2.00000
    173       2.9697      0.00000
    174       3.0031      0.00000
```

Its gap is 2.9697 − 1.7467 = 1.223 eV, and its least direct gap among these few points 1.260 eV. The hybrid then took these settings and cycles.

```
ENCUT = 500
NBANDS = 184
GGA = PE
LHFCALC = True
HFSCREEN = 0.20787
PRECFOCK = Fast
```

```
       N       E                     dE             d eps       ncg     rms          rms(c)
DAV:   1    -0.111457023252E+03   -0.11146E+03   -0.48776E+00  3380   0.135E+01    0.482E+00
DAV:   2    -0.111622385238E+03   -0.16536E+00   -0.10804E+00  4716   0.459E+00    0.387E+00
DAV:   3    -0.111624883344E+03   -0.24981E-02   -0.70179E-02  4192   0.116E+00    0.334E+00
DAV:   4    -0.111618591806E+03    0.62915E-02   -0.12316E-02  3500   0.673E-01    0.254E+00
DAV:   5    -0.111615042898E+03    0.35489E-02   -0.26693E-03  1812   0.388E-01    0.194E+00
DAV:   6    -0.111613514193E+03    0.15287E-02   -0.44718E-03  2384   0.262E-01    0.147E+00
DAV:   7    -0.111612851556E+03    0.66264E-03   -0.10408E-03  1524   0.221E-01    0.110E+00
DAV:   8    -0.111612507586E+03    0.34397E-03   -0.82728E-04  1360   0.201E-01    0.822E-01
DAV:   9    -0.111612358764E+03    0.14882E-03   -0.65502E-04  1348   0.198E-01
   1 F= -.11161236E+03 E0= -.11161236E+03  d E =-.283802E-17
```

These are its levels at every point that was run.

```
 k-point     1 :       0.0000    0.0000    0.0000
  band No.  band energies     occupation
    171       1.0840      2.00000
    172       1.1332      2.00000
    173       3.4364      0.00000
    174       3.4443      0.00000
 k-point     2 :       0.2500    0.0000    0.0000
  band No.  band energies     occupation
    171       0.9533      2.00000
    172       0.9877      2.00000
    173       3.4243      0.00000
    174       3.4492      0.00000
 k-point     3 :       0.5000    0.0000    0.0000
  band No.  band energies     occupation
    171       0.9032      2.00000
    172       0.9148      2.00000
    173       3.4536      0.00000
    174       3.4537      0.00000
 k-point     4 :       0.0000    0.5000    0.0000
  band No.  band energies     occupation
    171       0.9462      2.00000
    172       0.9486      2.00000
    173       3.5382      0.00000
    174       3.5384      0.00000
 k-point     5 :       0.2500    0.5000    0.0000
  band No.  band energies     occupation
    171       0.9595      2.00000
    172       1.0227      2.00000
    173       3.4315      0.00000
    174       3.5044      0.00000
 k-point     6 :       0.5000    0.5000    0.0000
  band No.  band energies     occupation
    171       0.8548      2.00000
    172       0.8579      2.00000
    173       3.5543      0.00000
    174       3.5545      0.00000
 k-point     7 :       0.2000    0.3333    0.0000
  band No.  band energies     occupation
    171       0.8412      2.00000
    172       0.9068      2.00000
    173       3.4058      0.00000
    174       3.4426      0.00000
```

The valence top lies at Γ and the conduction bottom at (0.2, 0.333, 0), so the gap is 3.4058 − 1.1332 = 2.273 eV. Among these points the least direct gap is 2.303 eV, at Γ. At the same settings the hybrid thus changes the gap by +1.050 eV. Those settings, with no rVV10, a lower cutoff and fewer points, take the gap from r²SCAN+rVV10's 1.216 to 1.223 eV, which no error bar here covers. Against the gap of the spectrum's own bands, HSE06's lies 2.2726 − 1.2165 = 1.0561 eV higher. Moving all their empty levels up by that puts their least direct gap at 1.255 + 1.056 = 2.31 eV.

For an error bar both were run again on a 3×2×1 mesh. First r²SCAN, then HSE06:

```
 k-point     1 :       0.0000    0.0000    0.0000
  band No.  band energies     occupation
    171       1.6731      2.00000
    172       1.7464      2.00000
    173       3.0068      0.00000
    174       3.0243      0.00000
 k-point     5 :       0.2000    0.3333    0.0000
  band No.  band energies     occupation
    171       1.5302      2.00000
    172       1.5784      2.00000
    173       2.9698      0.00000
    174       3.0032      0.00000
```

```
 k-point     1 :       0.0000    0.0000    0.0000
  band No.  band energies     occupation
    171       1.0837      2.00000
    172       1.1330      2.00000
    173       3.4372      0.00000
    174       3.4452      0.00000
 k-point     5 :       0.2000    0.3333    0.0000
  band No.  band energies     occupation
    171       0.8410      2.00000
    172       0.9065      2.00000
    173       3.4064      0.00000
    174       3.4431      0.00000
```

Here the gaps are 2.9698 − 1.7464 = 1.223 eV and 3.4064 − 1.1330 = 2.273 eV, so the hybrid's change is +1.050 eV. HSE06's gaps on the two meshes differ by |2.2726 − 2.2734| = 0.0008 eV.

Heavy atoms' orbitals make up part of the band edges, so r²SCAN was also run with spinors and spin–orbit coupling, self-consistently on a 3×2×1 mesh with the band edges' own points added. Without the coupling it gave edges that are already printed above. These are the edges with it, where each level holds one electron.

```
 k-point     1 :       0.0000    0.0000    0.0000
  band No.  band energies     occupation
    341       1.6989      1.00000
    342       1.6989      1.00000
    343       1.7668      1.00000
    344       1.7668      1.00000
    345       2.9988      0.00000
    346       2.9988      0.00000
    347       3.0225      0.00000
    348       3.0225      0.00000
 k-point     5 :       0.2000    0.3333    0.0000
  band No.  band energies     occupation
    341       1.5846      1.00000
    342       1.5849      1.00000
    343       1.6152      1.00000
    344       1.6155      1.00000
    345       2.9677      0.00000
    346       2.9678      0.00000
    347       3.0018      0.00000
    348       3.0019      0.00000
```

The gap goes from 2.9698 − 1.7464 = 1.223 eV to 2.9677 − 1.7668 = 1.201 eV, a change of -0.022 eV. Added to HSE06's gap, that gives 2.25 eV. The spectrum below leaves the coupling out.

#### Which transitions are allowed

A transition's oscillator strength along an axis is f = ΔE |r|² / (ħ²/2m), with r the dipole between its two states, read from VASP's file WAVEDER. It is added up over degenerate levels, for one spin. ħ²/2m is 3.810 eV Å². Here and below, physical constants are CODATA's. V1 is the highest filled band and C1 the lowest empty one. Here a transition counts as allowed if f reaches 0.05 along some axis, as forbidden if it stays under 0.001, and as weak in between. These are the lowest at the points of the further run, among those from at most the 11 highest filled bands to at most the 7 lowest empty ones, with r²SCAN+rVV10's own energies.

At Γ:

| ΔE (eV) | From | To | r² along x, y, z (Å²) | f along x | f along y | f along z | Kind |
| --- | --- | --- | --- | --- | --- | --- | --- |
| 1.255 | V1 (Pd d 61%, Cl p 27% and Tl s 11%) | C1 (Pd d 71% and Cl p 26%) | 0.0000, 0.0000, 0.0000 | 0.0000 | 0.0000 | 0.0000 | forbidden |
| 1.272 | V1 (Pd d 61%, Cl p 27% and Tl s 11%) | C2 (Pd d 71% and Cl p 26%) | 0.0000, 0.0000, 0.0000 | 0.0000 | 0.0000 | 0.0000 | forbidden |
| 1.329 | V2 (Pd d 73% and Cl p 23%) | C1 (Pd d 71% and Cl p 26%) | 0.0000, 0.0000, 0.0000 | 0.0000 | 0.0000 | 0.0000 | forbidden |
| 1.347 | V2 (Pd d 73% and Cl p 23%) | C2 (Pd d 71% and Cl p 26%) | 0.0000, 0.0000, 0.0000 | 0.0000 | 0.0000 | 0.0000 | forbidden |
| 1.355 | V3 (Pd d 73% and Cl p 22%) | C1 (Pd d 71% and Cl p 26%) | 0.0000, 0.1200, 0.0000 | 0.0000 | 0.0427 | 0.0000 | weak |
| 1.373 | V3 (Pd d 73% and Cl p 22%) | C2 (Pd d 71% and Cl p 26%) | 0.0025, 0.0000, 0.0051 | 0.0009 | 0.0000 | 0.0018 | weak |
| 1.373 | V4 (Pd d 54%, Cl p 28% and Tl s 17%) | C1 (Pd d 71% and Cl p 26%) | 0.0014, 0.0000, 0.0018 | 0.0005 | 0.0000 | 0.0006 | forbidden |
| 1.390 | V4 (Pd d 54%, Cl p 28% and Tl s 17%) | C2 (Pd d 71% and Cl p 26%) | 0.0000, 0.1675, 0.0000 | 0.0000 | 0.0611 | 0.0000 | allowed |
| 1.496 | V5 (Pd d 71% and Cl p 22%) | C1 (Pd d 71% and Cl p 26%) | 0.0000, 0.0000, 0.0000 | 0.0000 | 0.0000 | 0.0000 | forbidden |
| 1.514 | V5 (Pd d 71% and Cl p 22%) | C2 (Pd d 71% and Cl p 26%) | 0.0000, 0.0000, 0.0000 | 0.0000 | 0.0000 | 0.0000 | forbidden |
| 1.517 | V6 (Pd d 71% and Cl p 21%) | C1 (Pd d 71% and Cl p 26%) | 0.0698, 0.0000, 0.0090 | 0.0278 | 0.0000 | 0.0036 | weak |
| 1.532 | V7 (Pd d 79% and Cl p 18%) | C1 (Pd d 71% and Cl p 26%) | 0.0001, 0.0000, 0.0000 | 0.0001 | 0.0000 | 0.0000 | forbidden |

At (0.2, 0.333, 0):

| ΔE (eV) | From | To | r² along x, y, z (Å²) | f along x | f along y | f along z | Kind |
| --- | --- | --- | --- | --- | --- | --- | --- |
| 1.387 | V1 (Pd d 73% and Cl p 20%) | C1 (Pd d 70% and Cl p 26%) | 0.0233, 0.0000, 0.0208 | 0.0085 | 0.0000 | 0.0076 | weak |
| 1.421 | V1 (Pd d 73% and Cl p 20%) | C2 (Pd d 69% and Cl p 27%) | 0.0000, 0.0000, 0.0000 | 0.0000 | 0.0000 | 0.0000 | forbidden |
| 1.436 | V2 (Pd d 78% and Cl p 17%) | C1 (Pd d 70% and Cl p 26%) | 0.0001, 0.0918, 0.0000 | 0.0000 | 0.0346 | 0.0000 | weak |
| 1.470 | V2 (Pd d 78% and Cl p 17%) | C2 (Pd d 69% and Cl p 27%) | 0.0281, 0.0000, 0.0150 | 0.0108 | 0.0000 | 0.0058 | weak |
| 1.517 | V3 (Pd d 67% and Cl p 23%) | C1 (Pd d 70% and Cl p 26%) | 0.1401, 0.0000, 0.0950 | 0.0558 | 0.0000 | 0.0378 | allowed |
| 1.545 | V4 (Pd d 74% and Cl p 21%) | C1 (Pd d 70% and Cl p 26%) | 0.0001, 0.1033, 0.0000 | 0.0000 | 0.0419 | 0.0000 | weak |
| 1.551 | V3 (Pd d 67% and Cl p 23%) | C2 (Pd d 69% and Cl p 27%) | 0.0001, 0.0471, 0.0000 | 0.0000 | 0.0192 | 0.0000 | weak |
| 1.579 | V4 (Pd d 74% and Cl p 21%) | C2 (Pd d 69% and Cl p 27%) | 0.0841, 0.0000, 0.0043 | 0.0348 | 0.0000 | 0.0018 | weak |
| 1.606 | V5 (Pd d 81% and Cl p 15%) | C1 (Pd d 70% and Cl p 26%) | 0.2449, 0.0000, 0.0009 | 0.1032 | 0.0000 | 0.0004 | allowed |
| 1.639 | V5 (Pd d 81% and Cl p 15%) | C2 (Pd d 69% and Cl p 27%) | 0.0001, 0.0587, 0.0000 | 0.0000 | 0.0253 | 0.0000 | weak |
| 1.653 | V6 (Pd d 77% and Cl p 17%) | C1 (Pd d 70% and Cl p 26%) | 0.0000, 0.0002, 0.0001 | 0.0000 | 0.0001 | 0.0001 | forbidden |
| 1.673 | V7 (Pd d 72% and Cl p 23%) | C1 (Pd d 70% and Cl p 26%) | 0.0150, 0.0000, 0.0259 | 0.0066 | 0.0000 | 0.0114 | weak |

The lowest transition, at Γ, goes from Pd d 61%, Cl p 27% and Tl s 11% to Pd d 71% and Cl p 26%. It is forbidden. The lowest allowed one at the points listed lies 0.135 eV higher, at Γ.

#### The spectrum

These are rows of VASP's imaginary part, every 0.1 eV and then every 0.5, on the 6×4×2 mesh, from just under the gap, before any shift.

```
  frequency dependent IMAGINARY DIELECTRIC FUNCTION (independent particle, no local field effects) density-density
     E(ev)      X         Y         Z        XY        YZ        ZX
    1.000000    0.000000    0.000000    0.000000    0.000000    0.000000    0.000000
    1.100000    0.000000    0.000000    0.000000    0.000000    0.000000    0.000000
    1.200000    0.000000    0.000000    0.000000    0.000000    0.000000    0.000000
    1.300000    0.027489    0.021565    0.012093    0.000000    0.000000   -0.013035
    1.400000    1.146826    1.199260    0.376565    0.000000    0.000000   -0.316730
    1.500000    0.819111    0.945769    0.689933    0.000000    0.000000   -0.096473
    1.600000    1.749067    4.447641    1.354539    0.000000    0.000000   -0.359013
    1.700000    1.911326    2.598975    1.176615    0.000000    0.000000   -0.401147
    1.800000    3.156174    3.707345    2.267470    0.000000    0.000000   -1.044724
    1.900000    2.007823    3.066494    2.112118    0.000000    0.000000   -0.308354
    2.000000    3.102904    4.062546    2.297001    0.000000    0.000000   -0.441346
    2.100000    2.722955    5.029622    2.992224    0.000000    0.000000   -0.655521
    2.200000    2.720704    4.446788    3.428486    0.000000    0.000000   -0.611348
    2.300000    2.106523    3.192160    2.812494    0.000000    0.000000   -0.204765
    2.400000    1.990574    3.759005    4.136370    0.000000    0.000000   -0.430574
    2.500000    2.672026    4.647983    4.216746    0.000000    0.000000   -0.780970
    2.600000    2.410989    4.391673    5.071024    0.000000    0.000000   -1.051041
    2.700000    1.768739    3.483167    2.943712    0.000000    0.000000   -0.301375
    2.800000    2.224971    6.096513    4.255755    0.000000    0.000000   -0.395543
    2.900000    1.630240    4.814123    4.173852    0.000000    0.000000    0.045198
    3.000000    1.537184    5.403977    3.719577    0.000000    0.000000    0.087387
    3.100000    1.559904    4.513920    4.864823    0.000000    0.000000   -0.099259
    3.200000    1.579398    2.913727    3.956741    0.000000    0.000000   -0.434614
    3.300000    2.007394    4.249452    5.607759    0.000000    0.000000   -0.782356
    3.400000    2.278608    3.345937    4.559497    0.000000    0.000000   -1.202047
    3.500000    2.044569    2.178061    3.920429    0.000000    0.000000   -0.875288
    3.600000    1.963305    2.838915    3.078779    0.000000    0.000000   -0.744433
    3.700000    1.208033    1.812951    1.931991    0.000000    0.000000   -0.164338
    3.800000    1.805556    3.076715    2.723275    0.000000    0.000000   -0.423302
    3.900000    1.909853    2.805133    2.312180    0.000000    0.000000    0.200166
    4.000000    2.225688    3.067880    3.055013    0.000000    0.000000    0.524193
    4.100000    1.619210    4.113784    2.490043    0.000000    0.000000    0.010871
    4.200000    2.019918    3.599290    2.615750    0.000000    0.000000   -0.158423
    4.300000    2.479691    3.361918    2.735931    0.000000    0.000000    0.059826
    4.400000    2.159206    3.091795    2.290418    0.000000    0.000000    0.529364
    4.500000    3.009160    3.452519    3.065284    0.000000    0.000000    1.270023
    4.600000    3.455353    3.197994    2.525285    0.000000    0.000000    1.165982
    4.700000    3.962763    3.203282    3.433965    0.000000    0.000000    0.966283
    4.800000    3.960489    3.323855    3.954978    0.000000    0.000000    0.340653
    4.900000    4.146756    3.990846    4.631202    0.000000    0.000000    0.514526
    5.000000    4.930659    4.300583    5.424812    0.000000    0.000000    0.154137
    5.100000    4.569610    3.718666    4.619757    0.000000    0.000000    0.434112
    5.200000    3.982711    3.197903    3.402753    0.000000    0.000000    0.501349
    5.300000    3.711580    3.333521    3.564190    0.000000    0.000000    0.504644
    5.400000    3.247238    4.797481    2.823571    0.000000    0.000000    0.304141
    5.500000    2.889800    3.558000    3.591397    0.000000    0.000000    0.300574
    5.600000    3.269949    4.474790    3.985121    0.000000    0.000000    0.361500
    5.700000    3.631728    4.694851    4.475656    0.000000    0.000000    0.639072
    5.800000    3.487983    4.666714    4.631037    0.000000    0.000000    0.248152
    5.900000    4.045742    5.482486    5.655506    0.000000    0.000000    0.053954
    6.000000    4.171449    5.680690    6.677617    0.000000    0.000000    0.041285
    6.100000    4.485295    5.836848    7.017657    0.000000    0.000000    0.260078
    6.200000    4.314865    6.124543    5.973568    0.000000    0.000000    0.099145
    6.300000    4.018858    5.366249    4.942260    0.000000    0.000000    0.403096
    6.400000    3.527189    5.055800    3.694949    0.000000    0.000000    0.162629
    6.500000    3.006144    4.727835    3.895708    0.000000    0.000000    0.297844
    6.600000    3.064529    4.594594    4.055356    0.000000    0.000000   -0.025811
    6.700000    2.705552    4.224506    4.034261    0.000000    0.000000   -0.090180
    6.800000    2.781100    3.608646    3.699036    0.000000    0.000000   -0.134339
    6.900000    2.985726    3.121841    3.405260    0.000000    0.000000   -0.184527
    7.000000    3.249360    3.171716    2.896683    0.000000    0.000000   -0.252472
    7.100000    3.312672    2.915030    2.743157    0.000000    0.000000   -0.104196
    7.200000    3.668430    3.403721    2.768878    0.000000    0.000000   -0.231981
    7.300000    3.854421    2.998325    2.788553    0.000000    0.000000   -0.429512
    7.400000    3.728737    2.958322    2.951903    0.000000    0.000000   -0.349782
    7.500000    3.508894    2.680886    2.721963    0.000000    0.000000   -0.298431
    7.600000    3.082463    2.858259    3.109659    0.000000    0.000000   -0.476642
    7.700000    2.980774    2.977957    3.261502    0.000000    0.000000   -0.456948
    7.800000    2.771664    2.984342    3.056740    0.000000    0.000000   -0.345036
    7.900000    2.841334    3.105053    3.222725    0.000000    0.000000   -0.459090
    8.000000    2.586343    2.829438    2.827949    0.000000    0.000000   -0.451679
    8.100000    2.573496    2.856968    2.779317    0.000000    0.000000   -0.325026
    8.200000    2.550757    2.901052    2.653811    0.000000    0.000000   -0.418365
    8.300000    2.697322    2.839430    2.524667    0.000000    0.000000   -0.325979
    8.400000    2.809856    2.705184    2.450850    0.000000    0.000000   -0.202646
    8.500000    2.437707    2.752670    2.211968    0.000000    0.000000   -0.129439
    8.600000    2.346771    2.814210    2.178747    0.000000    0.000000   -0.034250
    8.700000    2.256354    2.550480    2.145581    0.000000    0.000000   -0.016913
    8.800000    2.508927    2.421776    2.131377    0.000000    0.000000   -0.027648
    8.900000    2.304441    2.296865    1.847727    0.000000    0.000000    0.050709
    9.000000    2.292200    2.321783    1.733465    0.000000    0.000000    0.044701
    9.100000    2.378313    2.105549    1.747089    0.000000    0.000000    0.030426
    9.200000    2.517787    1.998641    2.101029    0.000000    0.000000    0.122164
    9.300000    2.166094    1.952846    1.999103    0.000000    0.000000    0.053264
    9.400000    1.988460    1.880699    1.806284    0.000000    0.000000   -0.002151
    9.500000    2.041324    2.029801    1.814025    0.000000    0.000000    0.018327
    9.600000    1.894997    2.051346    1.941657    0.000000    0.000000    0.078334
    9.700000    2.026326    2.237798    2.158781    0.000000    0.000000    0.102051
    9.800000    2.017554    2.361325    2.293572    0.000000    0.000000   -0.009150
    9.900000    2.116063    2.424069    2.499945    0.000000    0.000000    0.053748
   10.000000    2.262702    2.526471    2.724086    0.000000    0.000000    0.088108
   10.100000    2.441276    2.589880    2.997160    0.000000    0.000000   -0.039720
   10.200000    2.625778    2.600222    2.869174    0.000000    0.000000   -0.051624
   10.300000    2.508508    2.397724    2.891485    0.000000    0.000000   -0.043251
   10.400000    2.682659    2.433736    2.875126    0.000000    0.000000    0.112074
   10.500000    2.782875    2.424524    2.769932    0.000000    0.000000   -0.009346
   10.600000    2.780593    2.642334    2.754706    0.000000    0.000000   -0.041200
   10.700000    2.962261    2.761485    2.895667    0.000000    0.000000   -0.001932
   10.800000    2.902587    2.746552    2.967922    0.000000    0.000000    0.090822
   10.900000    2.840097    2.630362    2.718827    0.000000    0.000000    0.157837
   11.000000    2.800333    2.639219    2.766815    0.000000    0.000000    0.096600
   11.100000    2.888575    2.920236    2.856567    0.000000    0.000000    0.166495
   11.200000    2.763971    2.891642    2.634474    0.000000    0.000000    0.073870
   11.500000    2.902713    2.945537    2.581966    0.000000    0.000000    0.171331
   12.000000    2.705491    2.688880    2.357009    0.000000    0.000000    0.085102
   12.500000    2.633350    2.554736    2.443179    0.000000    0.000000    0.118434
   13.000000    2.665155    2.458321    2.629618    0.000000    0.000000    0.214882
   13.500000    2.446489    2.182176    2.434395    0.000000    0.000000   -0.004451
   14.000000    2.297109    2.302318    2.412573    0.000000    0.000000    0.037178
   14.500000    2.532802    2.615170    2.594548    0.000000    0.000000    0.050182
   15.000000    2.250095    2.336665    2.311585    0.000000    0.000000    0.158281
   15.500000    2.721543    2.753017    2.727834    0.000000    0.000000    0.200528
   16.000000    2.020233    1.947216    1.860690    0.000000    0.000000   -0.031314
   16.500000    1.586060    1.530729    1.619106    0.000000    0.000000   -0.043973
   17.000000    1.628094    1.507717    1.482637    0.000000    0.000000   -0.020376
   17.500000    1.365937    1.376585    1.341437    0.000000    0.000000   -0.117480
   18.000000    1.375943    1.169912    1.253596    0.000000    0.000000   -0.138332
   18.500000    1.152908    1.008009    1.152977    0.000000    0.000000   -0.052643
   19.000000    1.115462    0.823708    1.015144    0.000000    0.000000   -0.044469
   19.500000    0.956460    0.766941    0.860686    0.000000    0.000000   -0.035731
   20.000000    0.868505    0.739339    0.728210    0.000000    0.000000    0.005233
   20.500000    0.739676    0.649791    0.654765    0.000000    0.000000    0.004419
   21.000000    0.657927    0.650004    0.622282    0.000000    0.000000    0.029440
   21.500000    0.597666    0.585098    0.583059    0.000000    0.000000    0.019068
   22.000000    0.580580    0.517303    0.555299    0.000000    0.000000   -0.001426
   22.500000    0.523913    0.479742    0.521512    0.000000    0.000000    0.007879
   23.000000    0.464617    0.420338    0.463236    0.000000    0.000000    0.002395
   23.500000    0.434875    0.384615    0.416699    0.000000    0.000000   -0.001911
```

Every transition under 30 eV was moved up by the 1.056 eV that brings the gap to HSE06's, with its dipole kept, and ε₁ was found again. That takes the mean static permittivity from 5.90 to 4.95, with principal values from 4.46 to 5.36.

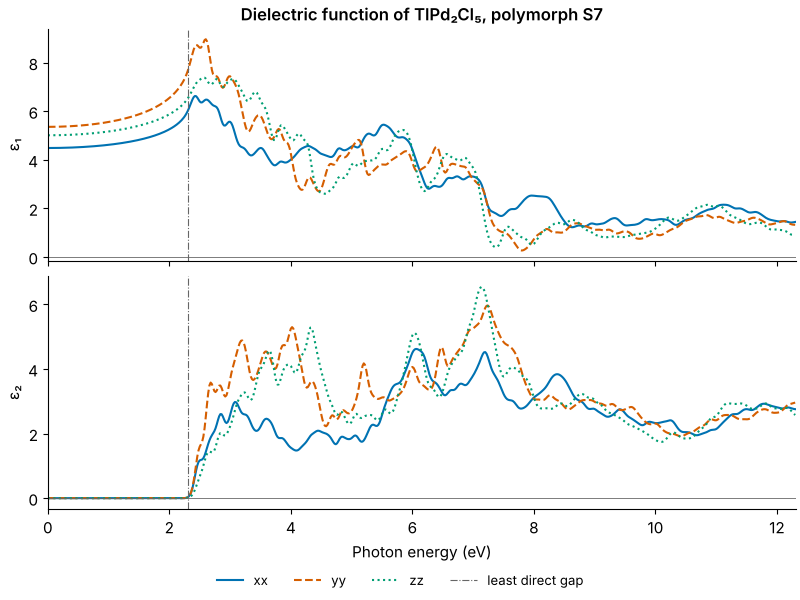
The real (top) and imaginary (bottom) diagonal parts of the dielectric tensor from independent transitions in r²SCAN+rVV10, moved up by 1.06 eV to HSE06's gap, smoothed by 0.05 eV.

The table gives the tensor that results, in the axes above, each value as a mean over 0.02 eV. The complex index is n + ik = √ε, the absorption coefficient is α = 4πk/λ, and the reflectance face on is |(√ε − 1)/(√ε + 1)|². In the table n, k and α are those of the mean of the tensor's diagonal, and R is the mean over its three principal polarisations.

| Energy (eV) | ε₁ xx | ε₁ yy | ε₁ zz | ε₁ xz | ε₂ xx | ε₂ yy | ε₂ zz | ε₂ xz | n | k | α (1/µm) | R (%) |
| --- | --- | --- | --- | --- | --- | --- | --- | --- | --- | --- | --- | --- |
| 0.0 | 4.48 | 5.36 | 5.01 | -0.13 | 0.00 | 0.00 | 0.00 | 0.00 | 2.225 | 0.000 | 0.00 | 14.4 |
| 0.5 | 4.51 | 5.40 | 5.04 | -0.13 | 0.00 | 0.00 | 0.00 | 0.00 | 2.233 | 0.000 | 0.00 | 14.5 |
| 1.0 | 4.62 | 5.56 | 5.16 | -0.14 | 0.00 | 0.00 | 0.00 | 0.00 | 2.261 | 0.000 | 0.00 | 14.9 |
| 1.4 | 4.77 | 5.79 | 5.34 | -0.17 | 0.00 | 0.00 | 0.00 | 0.00 | 2.302 | 0.000 | 0.00 | 15.5 |
| 1.5 | 4.82 | 5.87 | 5.40 | -0.17 | 0.00 | 0.00 | 0.00 | 0.00 | 2.316 | 0.000 | 0.00 | 15.7 |
| 1.6 | 4.88 | 5.96 | 5.47 | -0.18 | 0.00 | 0.00 | 0.00 | 0.00 | 2.332 | 0.000 | 0.00 | 15.9 |
| 1.7 | 4.95 | 6.07 | 5.55 | -0.20 | 0.00 | 0.00 | 0.00 | 0.00 | 2.350 | 0.000 | 0.00 | 16.2 |
| 1.8 | 5.03 | 6.20 | 5.64 | -0.21 | 0.00 | 0.00 | 0.00 | 0.00 | 2.371 | 0.000 | 0.00 | 16.5 |
| 1.9 | 5.13 | 6.35 | 5.74 | -0.23 | 0.00 | 0.00 | 0.00 | 0.00 | 2.396 | 0.000 | 0.00 | 16.8 |
| 2.0 | 5.25 | 6.54 | 5.87 | -0.25 | 0.00 | 0.00 | 0.00 | 0.00 | 2.426 | 0.000 | 0.00 | 17.3 |
| 2.1 | 5.40 | 6.77 | 6.02 | -0.28 | 0.00 | 0.00 | 0.00 | 0.00 | 2.463 | 0.000 | 0.00 | 17.8 |
| 2.2 | 5.61 | 7.09 | 6.22 | -0.32 | 0.00 | 0.00 | 0.00 | 0.00 | 2.511 | 0.000 | 0.00 | 18.4 |
| 2.3 | 5.94 | 7.57 | 6.49 | -0.38 | 0.00 | 0.00 | 0.00 | 0.00 | 2.582 | 0.000 | 0.00 | 19.4 |
| 2.4 | 6.72 | 8.61 | 6.98 | -0.55 | 0.27 | 0.26 | 0.09 | -0.07 | 2.727 | 0.038 | 0.92 | 21.4 |
| 2.5 | 5.94 | 8.08 | 7.23 | -0.18 | 1.51 | 2.23 | 0.81 | -0.09 | 2.677 | 0.284 | 7.19 | 21.2 |
| 2.6 | 6.64 | 9.59 | 7.61 | -0.68 | 1.46 | 2.47 | 1.47 | -0.44 | 2.837 | 0.317 | 8.36 | 23.2 |
| 2.7 | 6.28 | 6.67 | 6.94 | -0.48 | 2.13 | 3.97 | 1.44 | -0.51 | 2.619 | 0.480 | 13.14 | 21.6 |
| 2.8 | 6.64 | 8.08 | 7.78 | -0.72 | 2.29 | 3.51 | 2.03 | -0.83 | 2.778 | 0.470 | 13.33 | 23.3 |
| 2.9 | 5.13 | 6.74 | 6.91 | 0.18 | 2.26 | 2.78 | 1.64 | -0.55 | 2.541 | 0.438 | 12.88 | 20.2 |
| 3.0 | 5.86 | 7.86 | 7.22 | -0.14 | 2.58 | 3.84 | 2.26 | -0.31 | 2.696 | 0.537 | 16.33 | 22.6 |
| 3.1 | 4.77 | 7.28 | 7.40 | -0.27 | 3.22 | 4.22 | 3.09 | -0.80 | 2.632 | 0.667 | 20.96 | 22.7 |
| 3.2 | 4.55 | 6.23 | 7.03 | 0.04 | 2.48 | 5.10 | 3.27 | -0.52 | 2.538 | 0.712 | 23.09 | 21.9 |
| 3.3 | 4.16 | 4.76 | 6.10 | 0.29 | 2.66 | 4.26 | 2.99 | -0.32 | 2.345 | 0.705 | 23.57 | 19.9 |
| 3.4 | 4.25 | 5.66 | 6.81 | 0.03 | 2.10 | 3.88 | 3.24 | -0.18 | 2.443 | 0.629 | 21.67 | 20.0 |
| 3.5 | 4.57 | 5.90 | 5.92 | -0.22 | 2.10 | 4.14 | 3.93 | -0.59 | 2.439 | 0.695 | 24.67 | 20.6 |
| 3.6 | 4.11 | 5.18 | 6.18 | -0.10 | 2.45 | 4.54 | 4.23 | -0.72 | 2.401 | 0.779 | 28.42 | 20.9 |
| 3.7 | 3.81 | 4.80 | 4.61 | 0.51 | 2.39 | 4.05 | 4.50 | -0.81 | 2.251 | 0.811 | 30.41 | 19.8 |
| 3.8 | 4.01 | 5.75 | 5.52 | 0.46 | 1.70 | 4.10 | 3.18 | -0.24 | 2.345 | 0.639 | 24.61 | 18.9 |
| 3.9 | 3.76 | 4.21 | 5.10 | 0.58 | 1.76 | 4.13 | 4.09 | -0.02 | 2.219 | 0.750 | 29.63 | 18.6 |
| 4.0 | 4.02 | 4.49 | 4.83 | 0.17 | 1.52 | 5.70 | 4.34 | -0.01 | 2.272 | 0.848 | 34.37 | 20.4 |
| 4.1 | 4.26 | 2.93 | 5.20 | -0.10 | 1.34 | 4.47 | 3.39 | 0.14 | 2.154 | 0.712 | 29.60 | 18.5 |
| 4.2 | 4.52 | 2.50 | 4.60 | -0.36 | 1.69 | 3.74 | 4.69 | -0.34 | 2.122 | 0.795 | 33.82 | 18.9 |
| 4.3 | 4.75 | 3.80 | 5.31 | -0.47 | 1.89 | 3.38 | 5.50 | -0.94 | 2.288 | 0.784 | 34.18 | 19.9 |
| 4.4 | 4.61 | 2.99 | 3.26 | -0.09 | 1.93 | 3.26 | 4.30 | -0.92 | 2.053 | 0.771 | 34.39 | 17.9 |
| 4.5 | 4.21 | 2.61 | 2.69 | 0.66 | 1.88 | 2.24 | 3.39 | -0.75 | 1.898 | 0.660 | 30.09 | 15.1 |
| 4.6 | 4.14 | 3.71 | 2.44 | 0.73 | 2.07 | 2.03 | 3.07 | -0.75 | 1.951 | 0.612 | 28.54 | 15.3 |
| 4.7 | 3.95 | 3.50 | 2.63 | 1.03 | 1.81 | 2.95 | 3.02 | -0.62 | 1.950 | 0.665 | 31.66 | 15.9 |
| 4.8 | 4.83 | 4.60 | 3.78 | 0.73 | 2.28 | 2.65 | 3.00 | -0.67 | 2.184 | 0.605 | 29.46 | 17.4 |
| 4.9 | 4.43 | 4.01 | 3.29 | 1.30 | 1.79 | 2.43 | 2.23 | -0.08 | 2.046 | 0.526 | 26.12 | 14.7 |
| 5.0 | 4.58 | 4.49 | 3.94 | 0.93 | 1.67 | 2.40 | 2.01 | 0.17 | 2.136 | 0.475 | 24.05 | 15.0 |
| 5.1 | 4.20 | 4.56 | 3.22 | 0.39 | 1.91 | 3.06 | 2.55 | 0.31 | 2.086 | 0.600 | 31.03 | 15.6 |
| 5.2 | 4.93 | 4.02 | 3.98 | 0.56 | 1.72 | 4.87 | 2.54 | -0.04 | 2.190 | 0.694 | 36.60 | 18.3 |
| 5.3 | 5.21 | 3.56 | 4.09 | 1.04 | 2.19 | 3.01 | 2.49 | -0.03 | 2.154 | 0.596 | 32.02 | 16.7 |
| 5.4 | 4.85 | 3.62 | 3.88 | 1.16 | 2.09 | 2.85 | 2.26 | 0.32 | 2.108 | 0.570 | 31.19 | 15.6 |
| 5.5 | 5.57 | 3.86 | 4.55 | 1.19 | 2.56 | 3.02 | 2.62 | 0.79 | 2.243 | 0.609 | 33.93 | 17.5 |
| 5.6 | 5.40 | 3.79 | 4.10 | 0.60 | 3.07 | 2.75 | 2.64 | 1.10 | 2.200 | 0.641 | 36.39 | 17.2 |
| 5.7 | 4.92 | 3.98 | 4.90 | -0.02 | 3.56 | 3.07 | 2.64 | 1.04 | 2.252 | 0.686 | 39.63 | 18.6 |
| 5.8 | 4.80 | 4.15 | 5.04 | -0.16 | 3.41 | 3.32 | 3.43 | 0.83 | 2.283 | 0.742 | 43.61 | 19.5 |
| 5.9 | 4.65 | 4.34 | 5.06 | 0.12 | 4.03 | 3.54 | 4.22 | 0.70 | 2.324 | 0.846 | 50.57 | 20.9 |
| 6.0 | 4.32 | 3.76 | 4.28 | -0.10 | 4.63 | 4.34 | 5.30 | 0.39 | 2.282 | 1.043 | 63.41 | 23.0 |
| 6.1 | 3.65 | 3.40 | 3.13 | 0.05 | 4.49 | 3.29 | 4.85 | 0.33 | 2.097 | 1.003 | 62.01 | 20.8 |
| 6.2 | 2.99 | 3.57 | 2.51 | 0.08 | 4.57 | 3.57 | 3.96 | 0.43 | 2.008 | 1.005 | 63.14 | 20.2 |
| 6.3 | 2.81 | 3.98 | 3.24 | 0.10 | 3.49 | 3.35 | 3.33 | 0.59 | 2.013 | 0.843 | 53.80 | 17.8 |
| 6.4 | 2.91 | 4.90 | 3.17 | -0.22 | 3.61 | 3.88 | 3.15 | 0.34 | 2.093 | 0.848 | 54.99 | 18.8 |
| 6.5 | 2.85 | 3.23 | 4.16 | -0.08 | 3.37 | 5.61 | 3.38 | 0.47 | 2.093 | 0.984 | 64.85 | 20.6 |
| 6.6 | 3.45 | 3.95 | 4.23 | -0.15 | 3.57 | 3.91 | 4.31 | 0.46 | 2.168 | 0.906 | 60.63 | 20.1 |
| 6.7 | 3.31 | 3.70 | 4.14 | -0.08 | 3.22 | 4.36 | 4.37 | 0.80 | 2.140 | 0.930 | 63.18 | 20.1 |
| 6.8 | 3.16 | 3.62 | 3.78 | -0.45 | 3.70 | 4.72 | 4.56 | 0.32 | 2.132 | 1.014 | 69.87 | 21.3 |
| 6.9 | 3.34 | 3.86 | 4.18 | -0.34 | 3.34 | 5.19 | 5.22 | 0.19 | 2.207 | 1.038 | 72.62 | 22.1 |
| 7.0 | 3.30 | 3.25 | 3.77 | -0.31 | 3.58 | 4.96 | 5.23 | 0.40 | 2.142 | 1.072 | 76.05 | 22.2 |
| 7.1 | 3.18 | 2.83 | 2.74 | -0.18 | 4.05 | 5.14 | 6.37 | 0.26 | 2.105 | 1.232 | 88.64 | 24.4 |
| 7.2 | 2.47 | 2.67 | 1.15 | -0.39 | 4.86 | 5.88 | 6.28 | 0.18 | 2.018 | 1.406 | 102.58 | 27.4 |
| 7.3 | 1.85 | 1.34 | 0.42 | -0.16 | 3.85 | 5.77 | 5.27 | 0.35 | 1.777 | 1.396 | 103.31 | 26.4 |
| 7.4 | 1.74 | 1.09 | 0.25 | -0.47 | 3.63 | 5.24 | 4.44 | 0.05 | 1.670 | 1.329 | 99.64 | 25.2 |
| 7.5 | 1.67 | 1.03 | 1.09 | -0.35 | 3.13 | 4.74 | 3.57 | 0.28 | 1.625 | 1.173 | 89.17 | 21.3 |
| 7.6 | 2.00 | 0.90 | 1.29 | -0.58 | 3.01 | 4.76 | 4.13 | 0.12 | 1.674 | 1.186 | 91.32 | 22.0 |
| 7.7 | 1.80 | 0.55 | 1.03 | -0.46 | 2.97 | 4.49 | 3.94 | -0.05 | 1.595 | 1.191 | 92.94 | 21.9 |
| 7.8 | 2.28 | 0.17 | 0.71 | -0.44 | 2.78 | 3.82 | 3.73 | -0.09 | 1.525 | 1.129 | 89.25 | 21.3 |
| 7.9 | 2.55 | 0.39 | 0.72 | -0.44 | 2.86 | 3.35 | 3.81 | -0.09 | 1.545 | 1.080 | 86.47 | 20.5 |
| 8.0 | 2.51 | 0.75 | 0.46 | -0.37 | 3.19 | 2.97 | 2.99 | -0.18 | 1.506 | 1.013 | 82.10 | 18.9 |
| 8.1 | 2.53 | 0.93 | 0.93 | -0.28 | 3.19 | 3.06 | 2.66 | -0.12 | 1.545 | 0.961 | 78.92 | 17.3 |
| 8.2 | 2.49 | 1.23 | 1.12 | -0.42 | 3.39 | 3.03 | 2.84 | -0.19 | 1.596 | 0.966 | 80.31 | 17.3 |
| 8.3 | 2.30 | 0.86 | 1.28 | -0.42 | 3.80 | 3.20 | 2.76 | -0.31 | 1.590 | 1.023 | 86.05 | 18.4 |
| 8.4 | 1.88 | 1.06 | 1.49 | -0.24 | 3.87 | 3.07 | 2.95 | -0.44 | 1.595 | 1.033 | 87.99 | 18.2 |
| 8.5 | 1.49 | 1.02 | 1.29 | -0.15 | 3.75 | 2.85 | 2.93 | -0.32 | 1.530 | 1.038 | 89.41 | 18.1 |
| 8.6 | 1.22 | 1.34 | 1.61 | -0.24 | 3.38 | 2.72 | 2.89 | -0.30 | 1.531 | 0.978 | 85.28 | 16.8 |
| 8.7 | 1.31 | 1.41 | 1.51 | -0.14 | 3.04 | 2.90 | 3.11 | -0.51 | 1.540 | 0.980 | 86.38 | 16.8 |
| 8.8 | 1.31 | 1.31 | 1.22 | -0.01 | 3.08 | 3.11 | 3.33 | -0.35 | 1.534 | 1.036 | 92.37 | 18.1 |
| 8.9 | 1.33 | 1.22 | 1.09 | -0.02 | 2.66 | 3.04 | 3.04 | -0.36 | 1.478 | 0.985 | 88.89 | 16.8 |
| 9.0 | 1.29 | 1.02 | 0.80 | 0.05 | 2.84 | 3.00 | 3.05 | -0.41 | 1.445 | 1.025 | 93.51 | 17.7 |
| 9.1 | 1.42 | 1.16 | 0.90 | 0.17 | 2.66 | 3.01 | 2.99 | -0.49 | 1.462 | 0.988 | 91.13 | 16.9 |
| 9.2 | 1.48 | 1.15 | 0.81 | 0.14 | 2.42 | 2.80 | 2.61 | -0.32 | 1.415 | 0.924 | 86.14 | 15.4 |
| 9.3 | 1.58 | 1.00 | 0.83 | 0.28 | 2.54 | 2.99 | 2.60 | -0.34 | 1.428 | 0.949 | 89.47 | 16.2 |
| 9.4 | 1.52 | 0.95 | 0.84 | 0.35 | 2.81 | 2.71 | 2.50 | -0.27 | 1.413 | 0.946 | 90.09 | 16.1 |
| 9.5 | 1.24 | 1.06 | 0.78 | 0.36 | 2.64 | 2.78 | 2.38 | -0.15 | 1.382 | 0.941 | 90.62 | 15.9 |
| 9.6 | 1.35 | 1.00 | 0.93 | 0.35 | 2.53 | 2.89 | 2.28 | -0.09 | 1.393 | 0.922 | 89.69 | 15.5 |
| 9.7 | 1.37 | 0.74 | 0.95 | 0.30 | 2.37 | 2.60 | 2.16 | -0.01 | 1.343 | 0.885 | 87.01 | 14.6 |
| 9.8 | 1.52 | 0.73 | 0.95 | 0.26 | 2.15 | 2.40 | 2.03 | 0.04 | 1.324 | 0.827 | 82.15 | 13.4 |
| 9.9 | 1.49 | 0.88 | 0.99 | 0.25 | 2.43 | 2.26 | 1.94 | 0.05 | 1.341 | 0.825 | 82.76 | 13.2 |
| 10.0 | 1.53 | 1.00 | 1.15 | 0.19 | 2.34 | 2.33 | 1.81 | 0.02 | 1.361 | 0.793 | 80.39 | 12.3 |
| 10.1 | 1.61 | 0.90 | 1.39 | 0.19 | 2.37 | 2.09 | 1.72 | 0.08 | 1.366 | 0.753 | 77.09 | 11.6 |
| 10.2 | 1.56 | 1.03 | 1.67 | 0.20 | 2.34 | 1.99 | 1.86 | 0.07 | 1.401 | 0.736 | 76.07 | 11.3 |
| 10.3 | 1.27 | 1.15 | 1.50 | 0.09 | 2.39 | 2.01 | 2.07 | 0.09 | 1.384 | 0.780 | 81.43 | 12.0 |
| 10.4 | 1.37 | 1.28 | 1.46 | 0.08 | 2.07 | 1.89 | 1.89 | 0.03 | 1.370 | 0.711 | 74.96 | 10.5 |
| 10.5 | 1.57 | 1.53 | 1.69 | 0.12 | 2.07 | 1.99 | 1.87 | 0.01 | 1.438 | 0.688 | 73.25 | 10.4 |
| 10.6 | 1.58 | 1.56 | 1.90 | 0.15 | 2.03 | 2.07 | 1.86 | 0.00 | 1.464 | 0.679 | 72.93 | 10.4 |
| 10.7 | 1.78 | 1.70 | 2.09 | 0.12 | 1.92 | 2.21 | 2.06 | 0.13 | 1.522 | 0.678 | 73.54 | 10.8 |
| 10.8 | 1.85 | 1.69 | 2.06 | 0.02 | 2.02 | 2.20 | 2.20 | 0.03 | 1.534 | 0.697 | 76.32 | 11.2 |
| 10.9 | 1.99 | 1.71 | 2.15 | 0.12 | 2.15 | 2.53 | 2.56 | 0.05 | 1.590 | 0.760 | 83.94 | 12.7 |
| 11.0 | 2.07 | 1.61 | 2.07 | 0.08 | 2.05 | 2.29 | 2.44 | 0.06 | 1.563 | 0.724 | 80.70 | 11.9 |
| 11.1 | 2.14 | 1.59 | 2.05 | -0.01 | 2.33 | 2.60 | 2.85 | 0.02 | 1.605 | 0.808 | 90.92 | 13.8 |
| 11.2 | 2.16 | 1.50 | 1.74 | 0.06 | 2.50 | 2.56 | 2.98 | 0.01 | 1.585 | 0.844 | 95.86 | 14.4 |
| 11.3 | 1.94 | 1.37 | 1.65 | 0.08 | 2.65 | 2.55 | 2.93 | -0.14 | 1.554 | 0.872 | 99.83 | 14.7 |
| 11.4 | 2.07 | 1.49 | 1.55 | 0.21 | 2.68 | 2.43 | 2.94 | 0.04 | 1.562 | 0.860 | 99.32 | 14.5 |
| 11.5 | 1.85 | 1.47 | 1.35 | 0.06 | 2.81 | 2.44 | 2.90 | 0.11 | 1.531 | 0.887 | 103.41 | 14.9 |
| 11.6 | 1.83 | 1.67 | 1.39 | 0.08 | 2.65 | 2.51 | 2.73 | -0.05 | 1.537 | 0.856 | 100.61 | 14.3 |
| 11.7 | 1.81 | 1.56 | 1.43 | 0.17 | 2.88 | 2.70 | 2.79 | 0.00 | 1.552 | 0.899 | 106.65 | 15.3 |
| 11.8 | 1.61 | 1.44 | 1.32 | 0.19 | 2.94 | 2.77 | 2.99 | 0.06 | 1.533 | 0.947 | 113.21 | 16.2 |
| 11.9 | 1.51 | 1.31 | 1.08 | 0.16 | 2.85 | 2.62 | 2.81 | 0.11 | 1.475 | 0.936 | 112.84 | 15.8 |
| 12.0 | 1.48 | 1.38 | 1.14 | 0.08 | 2.83 | 2.67 | 2.83 | 0.13 | 1.485 | 0.935 | 113.71 | 15.8 |
| 12.1 | 1.48 | 1.52 | 1.13 | 0.10 | 2.71 | 2.70 | 2.71 | 0.10 | 1.486 | 0.910 | 111.66 | 15.3 |
| 12.2 | 1.37 | 1.36 | 0.94 | 0.03 | 2.80 | 2.93 | 2.82 | 0.08 | 1.472 | 0.969 | 119.85 | 16.6 |
| 12.3 | 1.46 | 1.32 | 0.96 | 0.09 | 2.75 | 2.99 | 2.52 | 0.05 | 1.462 | 0.943 | 117.57 | 15.9 |
| 12.5 | 1.28 | 1.03 | 1.01 | 0.06 | 2.82 | 2.87 | 2.58 | 0.19 | 1.428 | 0.965 | 122.29 | 16.3 |
| 13.0 | 1.01 | 0.70 | 0.85 | 0.08 | 2.77 | 2.71 | 2.42 | 0.10 | 1.346 | 0.978 | 128.83 | 16.7 |
| 13.5 | 0.93 | 0.72 | 1.06 | 0.01 | 2.81 | 2.52 | 2.54 | 0.12 | 1.357 | 0.967 | 132.37 | 16.4 |
| 14.0 | 0.75 | 0.52 | 0.82 | 0.05 | 2.64 | 2.43 | 2.62 | 0.17 | 1.294 | 0.990 | 140.51 | 17.1 |
| 14.5 | 0.54 | 0.39 | 0.45 | -0.12 | 2.56 | 2.32 | 2.59 | 0.02 | 1.223 | 1.018 | 149.66 | 18.2 |
| 15.0 | 0.48 | 0.74 | 0.35 | 0.02 | 2.27 | 2.17 | 2.41 | -0.02 | 1.197 | 0.954 | 145.05 | 16.6 |
| 15.5 | 0.33 | 0.41 | 0.52 | 0.02 | 2.53 | 2.53 | 2.44 | 0.06 | 1.216 | 1.028 | 161.57 | 18.5 |
| 16.0 | 0.09 | 0.12 | 0.10 | -0.05 | 2.14 | 2.26 | 2.08 | 0.11 | 1.065 | 1.015 | 164.53 | 19.5 |
| 16.5 | 0.23 | 0.05 | 0.06 | -0.02 | 2.46 | 2.79 | 2.65 | 0.07 | 1.172 | 1.123 | 187.73 | 21.5 |
| 17.0 | -0.28 | -0.51 | -0.49 | -0.17 | 1.96 | 1.79 | 1.77 | 0.02 | 0.856 | 1.076 | 185.37 | 25.7 |
| 17.5 | -0.28 | -0.46 | -0.35 | -0.12 | 1.56 | 1.54 | 1.58 | -0.02 | 0.787 | 0.990 | 175.66 | 24.7 |
| 18.0 | -0.17 | -0.52 | -0.21 | -0.09 | 1.67 | 1.59 | 1.47 | -0.05 | 0.807 | 0.977 | 178.24 | 23.6 |
| 18.5 | -0.36 | -0.40 | -0.28 | -0.08 | 1.38 | 1.33 | 1.33 | -0.11 | 0.723 | 0.933 | 174.90 | 24.8 |
| 19.0 | -0.26 | -0.42 | -0.27 | -0.02 | 1.36 | 1.16 | 1.23 | -0.14 | 0.696 | 0.896 | 172.49 | 24.6 |
| 19.5 | -0.26 | -0.40 | -0.29 | 0.04 | 1.13 | 0.98 | 1.13 | -0.07 | 0.637 | 0.849 | 167.82 | 25.2 |
| 20.0 | -0.26 | -0.32 | -0.32 | 0.04 | 1.15 | 0.87 | 1.07 | -0.06 | 0.622 | 0.829 | 168.12 | 25.3 |
| 20.5 | -0.25 | -0.25 | -0.29 | 0.05 | 0.99 | 0.81 | 0.87 | -0.03 | 0.576 | 0.773 | 160.62 | 25.3 |
| 21.0 | -0.23 | -0.16 | -0.27 | 0.03 | 0.87 | 0.74 | 0.77 | 0.02 | 0.549 | 0.723 | 153.96 | 24.9 |
| 21.5 | -0.19 | -0.13 | -0.15 | 0.03 | 0.77 | 0.67 | 0.66 | 0.01 | 0.528 | 0.662 | 144.33 | 23.8 |
| 22.0 | -0.13 | -0.04 | -0.07 | 0.02 | 0.68 | 0.66 | 0.64 | 0.03 | 0.540 | 0.611 | 136.28 | 21.3 |
| 22.5 | -0.09 | -0.07 | -0.05 | 0.00 | 0.59 | 0.60 | 0.58 | 0.02 | 0.511 | 0.575 | 131.19 | 21.8 |
| 23.0 | -0.03 | -0.05 | -0.01 | -0.01 | 0.59 | 0.53 | 0.56 | 0.01 | 0.516 | 0.544 | 126.71 | 20.5 |
| 23.5 | -0.03 | -0.03 | 0.02 | -0.01 | 0.52 | 0.47 | 0.51 | 0.01 | 0.494 | 0.505 | 120.38 | 20.6 |
| 24.0 | 0.02 | 0.01 | 0.02 | -0.01 | 0.48 | 0.44 | 0.49 | 0.00 | 0.493 | 0.474 | 115.40 | 19.7 |
| 24.5 | 0.00 | 0.02 | 0.02 | -0.01 | 0.45 | 0.39 | 0.41 | 0.00 | 0.465 | 0.450 | 111.68 | 20.8 |

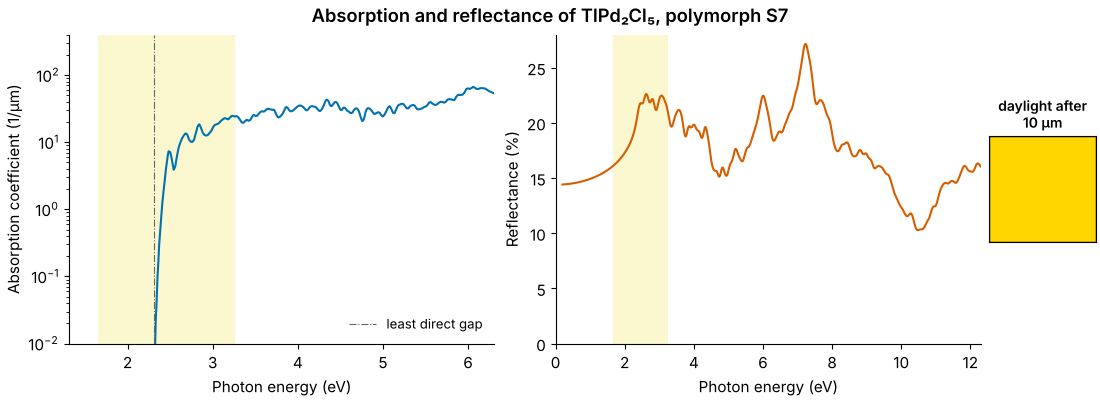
The absorption coefficient of the mean permittivity (left), and the reflectance face on as a mean over polarisations, smoothed by 0.05 eV (middle), moved up by 1.06 eV to HSE06's gap. Yellow marks the visible range. The square is the colour of daylight after 10 µm of the crystal, with no loss to reflection.

Daylight that has passed 10 µm of the crystal has the CIELAB coordinates L* 90, a* 8, b* 145, which is yellow. With no shift it has L* 0, a* 0, b* 0, which is black. Daylight and the eye are the CIE's standards, D65 and the observer of 1931.

These are the most prominent peaks of the mean ε₂ between bands below 12 eV, after smoothing by 0.1 eV. The shares are those of the transitions within 0.25 eV of each, by the shells on which they start and end.

| Energy (eV) | ε₂ | Largest shares |
| --- | --- | --- |
| 3.62 | 3.62 | Pd d → Pd d 49%, Pd d → Cl p 21% and Cl p → Pd d 16% |
| 6.04 | 4.34 | Cl p → Pd d 28%, Pd d → Pd d 16% and Pd d → Tl p 14% |
| 7.16 | 5.36 | Pd d → Tl p 37%, Cl p → Tl p 14% and Pd d → Cl p 11% |

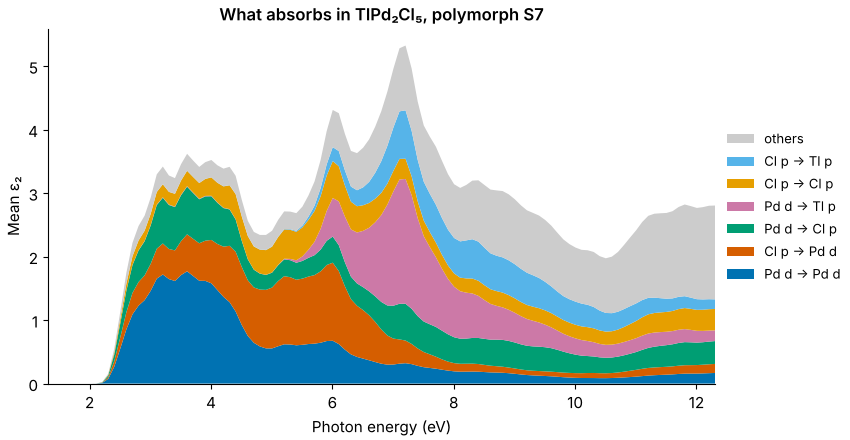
The mean ε₂, moved up by 1.06 eV to HSE06's gap, smoothed by 0.1 eV and split by the shells on which its transitions start and end. The shares are those at the coarser mesh's points, by the states' weights in the atoms' spheres.

#### Energy loss and films

A fast electron loses energy in proportion to −Im(1/ε), which peaks at a plasmon, where ε₁ passes through zero. A peak at which ε₁ stays far from zero comes from transitions between bands, and the main plasmon can lie above the range shown. Local fields, which are left out, move such peaks, and transitions above 30 eV count here only by their static part. The curve is highest near the end of its range, and isn't reliable there, since local fields can damp such a rise strongly and the calculated bands are running out.

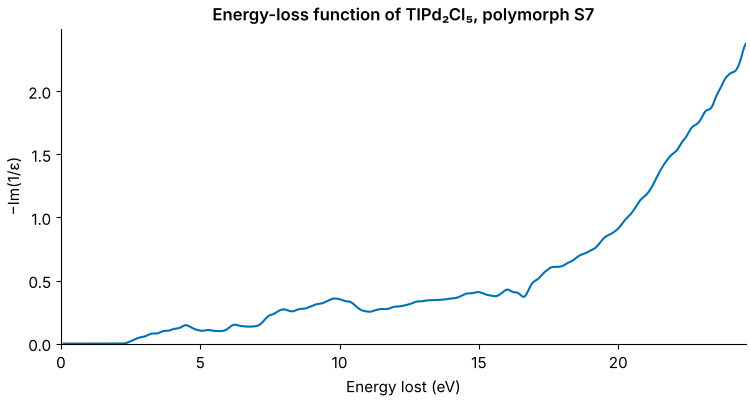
The loss function of the mean permittivity, as fast electrons would see it at small angles, moved up by 1.06 eV to HSE06's gap, smoothed by 0.1 eV.

A free-standing film of thickness d passes the share |(1 − r²) e^(iδ) / (1 − r² e^(2iδ))|² of the light, with r = (√ε − 1)/(√ε + 1) and δ = 2π √ε d/λ. The table gives it in %, for the mean permittivity.

| Wavelength (nm) | 50 nm | 200 nm | 1000 nm |
| --- | --- | --- | --- |
| 193 | 4.5 | 0.0 | 0.0 |
| 248 | 24.7 | 0.6 | 0.0 |
| 355 | 19.5 | 0.4 | 0.0 |
| 405 | 23.6 | 1.5 | 0.0 |
| 486 | 37.2 | 26.2 | 1.0 |
| 589 | 50.2 | 56.4 | 52.8 |
| 656 | 55.2 | 51.0 | 61.3 |
| 1064 | 75.4 | 86.0 | 67.0 |
| 1550 | 86.4 | 56.8 | 92.8 |
| 2500 | 94.2 | 60.7 | 76.5 |

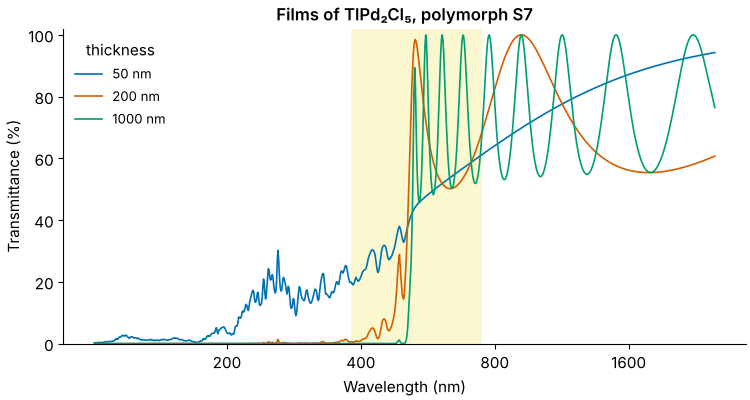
The transmittance of free-standing films of fine grains, with their interference fringes, moved up by 1.06 eV to HSE06's gap. Yellow marks the visible range.

#### Refractive index

Under the gap the principal indices are the roots of the tensor's eigenvalues, and the birefringence is the greatest less the least. The lattice's part, which lowers the index in the infrared, is left out.

| Wavelength (nm) | Least | Middle | Greatest | Mean | Birefringence |
| --- | --- | --- | --- | --- | --- |
| 589 | 2.303 | 2.477 | 2.605 | 2.462 | 0.302 |
| 656 | 2.246 | 2.410 | 2.517 | 2.391 | 0.271 |
| 1064 | 2.152 | 2.295 | 2.374 | 2.274 | 0.223 |
| 1550 | 2.129 | 2.267 | 2.341 | 2.245 | 0.212 |
| 2500 | 2.118 | 2.253 | 2.324 | 2.231 | 0.206 |
| 5000 | 2.112 | 2.246 | 2.317 | 2.225 | 0.204 |

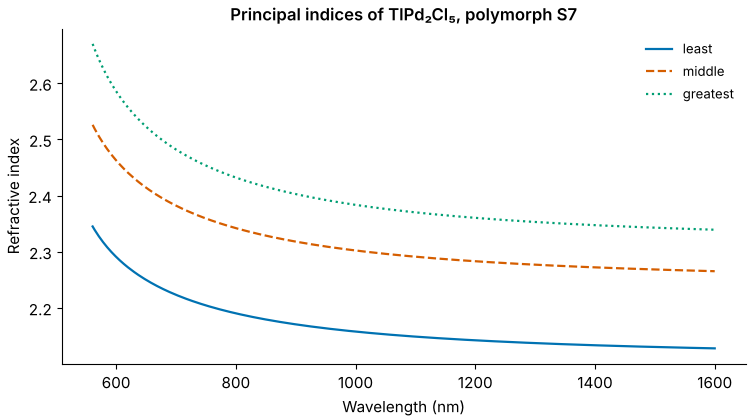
The three principal refractive indices where the crystal doesn't absorb by direct transitions, moved up by 1.06 eV to HSE06's gap. The lattice's part is left out.

Up to 1.73 eV the mean permittivity fits Sellmeier's form n² = 3.2786 + 1.6708 λ²/(λ² − 0.13580), with λ in µm, and misses by 4.0e-04 as a root mean square. From it come the group index, n − λ dn/dλ, and the dispersion of the group velocity, λ³/(2πc²) d²n/dλ². The lattice's part, which turns the dispersion negative in the infrared, is left out.

| Wavelength (nm) | Index | Group index | Dispersion (fs²/mm) |
| --- | --- | --- | --- |
| 1064 | 2.275 | 2.389 | 749 |
| 1550 | 2.247 | 2.294 | 417 |
| 2500 | 2.233 | 2.250 | 232 |

#### Excitons

The gap is indirect, so this is the exciton between the two band edges, and not the one that light makes directly. The band structure's run gave the edges' curvatures along x, y and z, as inverse masses in units of the free electron's: 0.399, 0.504, 0.567 for holes and 0.320, 0.210, 0.205 for electrons. Their means are 0.490 and 0.245, so the reduced mass is μ = 1/(0.490 + 0.245) = 1.361. With the electronic permittivity ε = 4.95, the hydrogen model binds an exciton by 13.606 eV × μ/ε² = 756 meV, at a radius of 0.529 Å × ε/μ = 1.9 Å. That radius is under 8 Å, the least at which the model is trusted here, so the number only says that the exciton is tightly bound.

#### As a solar absorber

A film of thickness d with a mirror behind it absorbs the share 1 − exp(−2αd) of each energy in the standard spectrum AM1.5G (ASTM G173, 1000 W/m²), which gives its short-circuit current J. Its dark current is taken as the emission of a perfect absorber with its gap of 2.2726 eV, without spin–orbit coupling, at 300 K: J₀ = 2πq (kT)³ (x² + 2x + 2) exp(−x)/(h³c²) = 1.44e-32 mA/cm², with q the electron's charge and x the gap over kT. So a weak edge lowers the current, and isn't allowed to raise the open-circuit voltage, V = kT ln(J/J₀ + 1)/q. The efficiency is the greatest power on the diode's curve, J × V × the fill factor, over the sunlight's. All the sunlight above the gap would give 9.4 mA/cm² and 17.1%, which is Shockley and Queisser's limit. Defects, reflection and transport are left out.

| Thickness (nm) | J (mA/cm²) | Share of the light above the gap (%) | V (V) | Fill factor | Efficiency (%) |
| --- | --- | --- | --- | --- | --- |
| 50 | 4.85 | 52 | 1.936 | 0.930 | 8.7 |
| 100 | 6.23 | 66 | 1.943 | 0.930 | 11.3 |
| 200 | 7.08 | 75 | 1.946 | 0.930 | 12.8 |
| 500 | 7.62 | 81 | 1.948 | 0.930 | 13.8 |
| 1000 | 7.85 | 84 | 1.949 | 0.930 | 14.2 |
| 2000 | 8.05 | 86 | 1.949 | 0.930 | 14.6 |
| 5000 | 8.26 | 88 | 1.950 | 0.930 | 15.0 |

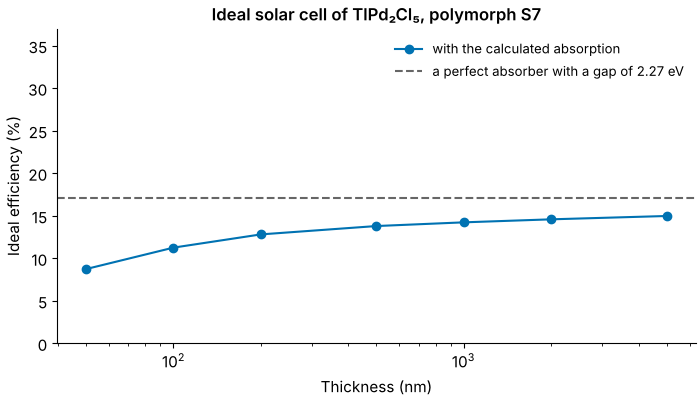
An ideal solar cell's efficiency against the film's thickness, with two passes of the light and a perfect absorber's dark current.

#### Error bars

Each value was found again from the coarser mesh's spectrum, and with the gap raised by its own error bar. Its error bar is the root of the sum of the two changes' squares. That covers the sampling of the Brillouin zone alone. The last column has each value with r²SCAN+rVV10's own gap, and so shows how much it hangs on the functional. Neither covers excitons, local fields or the lattice's motion.

|  | Finer mesh | Coarser mesh | Gap raised by its error bar | ± | With no shift |
| --- | --- | --- | --- | --- | --- |
| Mean electronic permittivity after the shift | 4.949 | 4.974 | 4.948 | 0.025 | 5.896 |
| Least principal permittivity | 4.456 | 4.461 | 4.455 | 0.005 | 5.207 |
| Greatest principal permittivity | 5.355 | 5.396 | 5.354 | 0.041 | 6.480 |
| Mean index at 589 nm | 2.4618 | 2.4689 | 2.4614 | 0.0071 | – |
| Birefringence at 589 nm without local fields | 0.3018 | 0.3172 | 0.3016 | 0.0155 | – |
| Energy at which absorption first reaches 1 per µm (eV) | 2.402 | 2.407 | 2.403 | 0.005 | 1.365 |
| Absorption 0.5 eV above the least direct gap (1/µm) | 15.25 | 17.15 | 15.27 | 1.90 | 9.38 |
| Absorption 1 eV above the least direct gap (1/µm) | 22.52 | 24.35 | 22.53 | 1.84 | 14.92 |
| Ideal solar efficiency of a 500 nm film (%) | 13.80 | 13.77 | 13.78 | 0.03 | 28.93 |
| Ideal solar efficiency of a 2 µm film (%) | 14.58 | 14.70 | 14.56 | 0.12 | 30.01 |
| Solar limit of a perfect absorber with the same gap (%) | 17.06 | 17.06 | 17.04 | 0.02 | 33.26 |
| Reflectance at 589 nm (%) | 17.81 | 17.91 | 17.81 | 0.10 | 22.31 |

The error bar of HSE06's gaps is the 0.0008 eV between its two meshes, and covers the mesh alone.

#### Limits

The shift rests on HSE06. Another hybrid can give another gap, which the error bars don't cover.

The exciton's radius is too small for the hydrogen model, so its binding is only a rough size.

Local fields differ between the axes, so they can change the birefringence by far more than its error bar here. A self-consistent response to a field includes them, and this spectrum doesn't.



Further known sources of error: the limited number of empty bands.

## Carrier masses of TlPd2Cl5 (S7)

The bands are VASP's, in r²SCAN, with a Hubbard U where the polymorph has one.

The values are those of state S7, which stands for the polymorph.

### The bands

The cell, in Å, is the one relaxed in r²SCAN+rVV10, with 32 atoms. Tensors below are in its Cartesian frame, directions in square brackets are the nearest short multiples of its vectors, within 8°, and k-points are fractions of its reciprocal vectors.

```
   -4.7079     0.0000    -0.0157
    2.1516     0.0000    -7.4544
    0.0000   -22.7246     0.0000
```

The density was found in r²SCAN without spin–orbit coupling, in VASP, with plane waves to 500 eV on a 6×4×2 mesh. rVV10, which serves the forces, is left out.

VASP printed these iterations, with the energy, its change and the residuals:

```
       N       E                     dE             d eps       ncg     rms          rms(c)
DAV:   1    -0.531093204588E+03   -0.53109E+03   -0.83668E+00 15093   0.239E+01    0.596E+00
DAV:   2    -0.530448711040E+03    0.64449E+00   -0.21781E+00 17760   0.160E+01    0.308E+00
DAV:   3    -0.530479677383E+03   -0.30966E-01   -0.32838E-01 17912   0.271E+00    0.226E+00
DAV:   4    -0.530488969446E+03   -0.92921E-02   -0.84873E-02 19784   0.236E+00    0.813E-01
DAV:   5    -0.530483998691E+03    0.49708E-02   -0.21941E-02 17352   0.129E+00    0.437E-01
DAV:   6    -0.530483765966E+03    0.23272E-03   -0.61760E-03 19152   0.325E-01    0.152E-01
DAV:   7    -0.530483833644E+03   -0.67678E-04   -0.81303E-04 13704   0.125E-01    0.662E-02
DAV:   8    -0.530483811839E+03    0.21805E-04   -0.93383E-05  7448   0.110E-01    0.222E-02
DAV:   9    -0.530483827930E+03   -0.16091E-04   -0.13637E-04  7479   0.450E-02    0.129E-02
DAV:  10    -0.530483831176E+03   -0.32462E-05   -0.40885E-05  6624   0.562E-02
   1 F= -.53048383E+03 E0= -.53048383E+03  d E =-.134885E-17
```

Transport needs the bands' slopes within a few kT of each edge, which a uniform mesh smooths over where a valley is narrow. So the levels were found on a 10×6×2 mesh, and its spacing was then halved, up to three times, wherever a band bends sharply near an edge. That gave 71 distinct k-points, 64 of them on the uniform mesh. 28 valence and 8 conduction bands come within 1.2 eV of the edges, and BoltzTraP2 fitted each by a Fourier series that reaches 84 Å in real space. The density, the levels and the fit took 3571 s on 16 CPUs (AMD EPYC).

These are the levels in eV that VASP returned at those k-points, beginning with the nearest to either edge. V1 is the highest valence level and C1 the lowest conduction level.

| k | V3 | V2 | V1 | C1 | C2 | C3 |
| --- | --- | --- | --- | --- | --- | --- |
| (0, 0, 0) | 1.6490 | 1.6734 | 1.7467 | 3.0060 | 3.0233 | 3.3783 |
| (0.2, 0.333, 0) | 1.4489 | 1.5305 | 1.5787 | 2.9689 | 3.0022 | 3.2695 |
| (0.3, 0.333, 0) | 1.4154 | 1.5596 | 1.6125 | 2.9718 | 3.0144 | 3.2064 |
| (0.3, 0.5, 0) | 1.4515 | 1.5492 | 1.6186 | 2.9732 | 3.0621 | 3.2108 |
| (0.2, 0.167, 0) | 1.4727 | 1.5629 | 1.5790 | 2.9751 | 3.0086 | 3.3969 |
| (0.2, −0.333, 0) | 1.5193 | 1.6156 | 1.6405 | 2.9825 | 3.0599 | 3.2475 |
| (0.2, 0.333, 0.5) | 1.4334 | 1.5583 | 1.5583 | 2.9832 | 2.9832 | 3.3202 |
| (0.2, 0.5, 0) | 1.4973 | 1.5289 | 1.6067 | 2.9849 | 3.0423 | 3.2113 |
| (0.4, 0.333, 0) | 1.4455 | 1.5936 | 1.6265 | 2.9900 | 3.0414 | 3.2149 |
| (0.1, 0.167, 0) | 1.5636 | 1.6332 | 1.6437 | 2.9904 | 3.0109 | 3.4232 |
| (0.2, 0.167, 0.5) | 1.4807 | 1.5702 | 1.5702 | 2.9908 | 2.9908 | 3.4224 |
| (0.1, 0.333, 0) | 1.5408 | 1.5663 | 1.6075 | 2.9919 | 3.0170 | 3.3287 |
| (0.3, 0.333, 0.5) | 1.3686 | 1.5907 | 1.5907 | 2.9920 | 2.9920 | 3.2703 |
| (0.3, 0.167, 0) | 1.4420 | 1.5552 | 1.5934 | 2.9922 | 3.0142 | 3.2595 |
| (0.3, −0.333, 0) | 1.5375 | 1.5414 | 1.6040 | 2.9981 | 3.0597 | 3.2448 |
| (0.1, −0.167, 0) | 1.6076 | 1.6479 | 1.7146 | 3.0017 | 3.0329 | 3.3339 |
| (0, 0, 0.5) | 1.6406 | 1.7141 | 1.7141 | 3.0125 | 3.0125 | 3.4078 |
| (0.2, −0.167, 0) | 1.5481 | 1.6239 | 1.6629 | 3.0001 | 3.0272 | 3.3165 |
| (0.1, 0, 0) | 1.6091 | 1.6351 | 1.7123 | 3.0081 | 3.0134 | 3.3997 |
| (0.1, 0.167, 0.5) | 1.5548 | 1.6369 | 1.6369 | 3.0012 | 3.0012 | 3.4373 |
| (0.3, 0.167, 0.5) | 1.4397 | 1.5778 | 1.5778 | 3.0013 | 3.0013 | 3.3329 |
| (0.2, 0, 0) | 1.5554 | 1.5717 | 1.6325 | 3.0020 | 3.0186 | 3.4035 |
| (0.1, 0.333, 0.5) | 1.5257 | 1.5913 | 1.5913 | 3.0039 | 3.0039 | 3.3484 |
| (0, 0.167, 0) | 1.6289 | 1.6618 | 1.7063 | 3.0111 | 3.0208 | 3.3738 |
| (0.1, 0, 0.5) | 1.6003 | 1.6839 | 1.6839 | 3.0102 | 3.0102 | 3.4053 |
| (0.2, 0, 0.5) | 1.5431 | 1.6089 | 1.6089 | 3.0106 | 3.0106 | 3.4225 |
| (0.2, 0.5, 0.5) | 1.4517 | 1.5803 | 1.5803 | 3.0109 | 3.0109 | 3.2370 |
| (0.3, 0, 0) | 1.5176 | 1.5572 | 1.5677 | 3.0118 | 3.0302 | 3.3930 |
| (0.2, −0.167, 0.5) | 1.5283 | 1.6470 | 1.6470 | 3.0130 | 3.0130 | 3.3363 |
| (0.3, 0.5, 0.5) | 1.4334 | 1.5906 | 1.5906 | 3.0141 | 3.0141 | 3.2268 |
| (0.1, −0.167, 0.5) | 1.5962 | 1.6879 | 1.6879 | 3.0153 | 3.0153 | 3.3565 |
| (0, 0.167, 0.5) | 1.6224 | 1.6826 | 1.6826 | 3.0155 | 3.0155 | 3.4011 |
| (0.2, −0.333, 0.5) | 1.5016 | 1.6294 | 1.6294 | 3.0164 | 3.0164 | 3.2553 |
| (0.4, 0.167, 0) | 1.4621 | 1.5895 | 1.6119 | 3.0169 | 3.0305 | 3.1766 |
| (0.4, 0.333, 0.5) | 1.4255 | 1.6114 | 1.6114 | 3.0180 | 3.0180 | 3.2609 |
| (0.1, −0.333, 0) | 1.5853 | 1.6306 | 1.6556 | 3.0191 | 3.0620 | 3.2626 |
| (0.3, 0, 0.5) | 1.5321 | 1.5552 | 1.5552 | 3.0206 | 3.0206 | 3.4206 |
| (0.4, 0.5, 0) | 1.4614 | 1.5844 | 1.6252 | 3.0230 | 3.0914 | 3.2089 |
| (0.4, 0.167, 0.5) | 1.4556 | 1.6025 | 1.6025 | 3.0241 | 3.0241 | 3.2714 |
| (0.3, −0.167, 0) | 1.5542 | 1.5597 | 1.5894 | 3.0252 | 3.0262 | 3.3411 |
| (0.3, −0.167, 0.5) | 1.5157 | 1.5839 | 1.5839 | 3.0255 | 3.0255 | 3.3638 |
| (0.3, −0.333, 0.5) | 1.4919 | 1.5868 | 1.5868 | 3.0258 | 3.0258 | 3.2557 |
| (0.5, 0.167, 0) | 1.4983 | 1.6020 | 1.6035 | 3.0275 | 3.0448 | 3.2152 |
| (0.5, 0.333, 0) | 1.4779 | 1.6031 | 1.6071 | 3.0292 | 3.0597 | 3.2626 |
| (0.4, −0.167, 0) | 1.5224 | 1.5757 | 1.5917 | 3.0313 | 3.0444 | 3.3420 |
| (0.1, 0.5, 0) | 1.5453 | 1.5786 | 1.6265 | 3.0344 | 3.0588 | 3.2180 |
| (0.4, 0, 0) | 1.5193 | 1.5743 | 1.5886 | 3.0358 | 3.0407 | 3.2256 |
| (0, 0.333, 0) | 1.6055 | 1.6169 | 1.6410 | 3.0364 | 3.0370 | 3.3131 |
| (0, 0.333, 0.5) | 1.6003 | 1.6313 | 1.6313 | 3.0376 | 3.0376 | 3.3149 |
| (0.4, 0, 0.5) | 1.5108 | 1.5828 | 1.5828 | 3.0379 | 3.0379 | 3.3161 |
| (0.4, −0.167, 0.5) | 1.4824 | 1.5880 | 1.5880 | 3.0383 | 3.0383 | 3.3716 |
| (0.5, 0.167, 0.5) | 1.4798 | 1.6032 | 1.6032 | 3.0385 | 3.0385 | 3.2938 |
| (0.1, −0.333, 0.5) | 1.5753 | 1.6440 | 1.6440 | 3.0391 | 3.0391 | 3.2715 |
| (0.45, 0.083, 0.25) | 1.5022 | 1.5948 | 1.6024 | 3.0402 | 3.0418 | 3.1907 |
| (0.45, 0.083, 0) | 1.5036 | 1.5927 | 1.6034 | 3.0404 | 3.0416 | 3.1619 |
| (0.5, 0.083, 0) | 1.5104 | 1.5970 | 1.6003 | 3.0417 | 3.0455 | 3.1735 |
| (0.5, 0.083, 0.25) | 1.5084 | 1.5978 | 1.6001 | 3.0426 | 3.0457 | 3.2006 |
| (0.45, 0, 0.25) | 1.5124 | 1.5900 | 1.5957 | 3.0444 | 3.0457 | 3.2031 |
| (0.45, 0, 0) | 1.5122 | 1.5884 | 1.5965 | 3.0447 | 3.0458 | 3.1742 |
| (0.1, 0.5, 0.5) | 1.5275 | 1.6083 | 1.6083 | 3.0452 | 3.0452 | 3.2350 |
| (0.5, 0.333, 0.5) | 1.4687 | 1.6056 | 1.6056 | 3.0458 | 3.0458 | 3.2810 |
| (0.5, 0, 0) | 1.5095 | 1.5929 | 1.5994 | 3.0462 | 3.0500 | 3.1557 |
| (0.5, 0, 0.25) | 1.5108 | 1.5942 | 1.5988 | 3.0464 | 3.0493 | 3.1861 |
| (0.4, −0.333, 0) | 1.4763 | 1.5740 | 1.6102 | 3.0468 | 3.0554 | 3.2668 |
| (0.5, 0, 0.5) | 1.5113 | 1.5970 | 1.5970 | 3.0477 | 3.0477 | 3.2672 |
| (0.4, −0.333, 0.5) | 1.4436 | 1.5967 | 1.5967 | 3.0505 | 3.0505 | 3.2736 |
| (0.4, 0.5, 0.5) | 1.4448 | 1.6069 | 1.6069 | 3.0550 | 3.0550 | 3.2146 |
| (0, 0.5, 0.5) | 1.5785 | 1.6302 | 1.6302 | 3.0743 | 3.0743 | 3.2222 |
| (0, 0.5, 0) | 1.5788 | 1.6302 | 1.6329 | 3.0751 | 3.0752 | 3.2217 |
| (0.5, 0.5, 0) | 1.4816 | 1.6040 | 1.6047 | 3.0841 | 3.0842 | 3.2072 |
| (0.5, 0.5, 0.5) | 1.4837 | 1.6045 | 1.6045 | 3.0843 | 3.0843 | 3.2070 |

BoltzTraP2 returned 1.7467 eV for the valence band's top and 2.9662 eV for the conduction band's bottom. Their difference is a gap of 1.220 eV, against 1.216 eV in the run that relaxed the cell, which had rVV10 and other settings. A semilocal gap is too narrow, and a hybrid functional widens it by mixing in exact exchange. In separate runs in our DFT code, the dielectric-dependent hybrid of r²SCAN made this state's gap 1.422 eV wider than r²SCAN did, so for transport the two sides were moved that much further apart. That matters only for carriers that heat excites across it, and leaves the masses as they are.

A series can swing between its points, so 40 further k-points beside the edges were calculated and kept out of the fit:

| k | V1 calculated | V1 fitted | C1 calculated | C1 fitted |
| --- | --- | --- | --- | --- |
| (0.007, −0.005, 0.021) | 1.7464 | 1.7464 | 3.0060 | 3.0061 |
| (0.005, 0.026, −0.056) | 1.7447 | 1.7439 | 3.0062 | 3.0065 |
| (−0.019, 0.016, 0.141) | 1.7429 | 1.7395 | 3.0064 | 3.0073 |
| (−0.035, 0.068, −0.113) | 1.7396 | 1.7368 | 3.0060 | 3.0070 |
| (0.007, −0.005, −0.479) | 1.7164 | 1.7142 | 3.0119 | 3.0125 |
| (0.005, 0.026, 0.444) | 1.7191 | 1.7141 | 3.0111 | 3.0123 |
| (−0.019, 0.016, −0.359) | 1.7280 | 1.7194 | 3.0092 | 3.0113 |
| (−0.035, 0.068, 0.386) | 1.7212 | 1.7139 | 3.0101 | 3.0120 |
| (0.007, 0.162, 0.021) | 1.7056 | 1.7055 | 3.0110 | 3.0105 |
| (0.005, 0.193, −0.056) | 1.6910 | 1.6917 | 3.0135 | 3.0124 |
| (−0.019, 0.183, 0.141) | 1.7032 | 1.7009 | 3.0120 | 3.0134 |
| (−0.035, 0.235, −0.113) | 1.6836 | 1.6837 | 3.0165 | 3.0183 |
| (0.107, −0.005, 0.021) | 1.7088 | 1.7089 | 3.0083 | 3.0078 |
| (0.105, 0.026, −0.056) | 1.7012 | 1.7001 | 3.0088 | 3.0069 |
| (0.081, 0.016, 0.141) | 1.7176 | 1.7141 | 3.0080 | 3.0087 |
| (0.065, 0.068, −0.113) | 1.7127 | 1.7093 | 3.0088 | 3.0073 |
| (0.107, −0.171, 0.021) | 1.7116 | 1.7118 | 3.0009 | 3.0009 |
| (0.105, −0.141, −0.056) | 1.7173 | 1.7173 | 3.0017 | 3.0020 |
| (0.081, −0.15, 0.141) | 1.7195 | 1.7162 | 3.0046 | 3.0060 |
| (0.065, −0.098, −0.113) | 1.7322 | 1.7295 | 3.0050 | 3.0062 |
| (0.207, 0.162, 0.021) | 1.5781 | 1.5776 | 2.9760 | 2.9762 |
| (0.205, 0.193, −0.056) | 1.5776 | 1.5744 | 2.9723 | 2.9722 |
| (0.181, 0.183, 0.141) | 1.5823 | 1.5822 | 2.9748 | 2.9759 |
| (0.165, 0.235, −0.113) | 1.5824 | 1.5815 | 2.9711 | 2.9704 |
| (0.207, 0.329, 0.021) | 1.5797 | 1.5787 | 2.9683 | 2.9683 |
| (0.205, 0.359, −0.056) | 1.5820 | 1.5816 | 2.9710 | 2.9714 |
| (0.181, 0.349, 0.141) | 1.5761 | 1.5772 | 2.9737 | 2.9752 |
| (0.165, 0.401, −0.113) | 1.5852 | 1.5884 | 2.9848 | 2.9870 |
| (0.207, 0.329, −0.479) | 1.5609 | 1.5586 | 2.9815 | 2.9825 |
| (0.205, 0.359, 0.444) | 1.5647 | 1.5610 | 2.9825 | 2.9858 |
| (0.181, 0.349, −0.359) | 1.5670 | 1.5643 | 2.9799 | 2.9841 |
| (0.165, 0.401, 0.386) | 1.5731 | 1.5719 | 2.9922 | 2.9981 |
| (0.307, 0.329, 0.021) | 1.6143 | 1.6146 | 2.9729 | 2.9730 |
| (0.305, 0.359, −0.056) | 1.6157 | 1.6153 | 2.9707 | 2.9718 |
| (0.281, 0.349, 0.141) | 1.6052 | 1.6017 | 2.9714 | 2.9733 |
| (0.265, 0.401, −0.113) | 1.6040 | 1.6006 | 2.9699 | 2.9720 |
| (0.307, 0.495, 0.021) | 1.6200 | 1.6198 | 2.9743 | 2.9745 |
| (0.305, −0.474, −0.056) | 1.6183 | 1.6169 | 2.9781 | 2.9789 |
| (0.281, −0.484, 0.141) | 1.6129 | 1.6101 | 2.9755 | 2.9796 |
| (0.265, −0.432, −0.113) | 1.6134 | 1.6113 | 2.9766 | 2.9802 |

Over all the bands, weighted by how near each level is to its edge, the root mean square miss is 3.3 meV. The series overshoots the calculated edges by 3 meV at most.

### Valleys and band edges

A valley is a minimum of a band's distance from the gap. Minima with a barrier of under 15 meV between them count as one valley, which is placed at a point of symmetry if it holds one, and its depth is that of its lowest point. These lie within 0.3 eV of their edge. Copies are those that symmetry makes, less any that are joined in that way, and more copies or bands hold more carriers at the same energy.

| Carriers | k | Depth (eV) | Copies | Bands |
| --- | --- | --- | --- | --- |
| holes | (0, 0, 0) | 0.000 | 1 | 1 |
| holes | (0, 0, 0.5) | 0.033 | 1 | 1 |
| holes | (0, 0, 0) | 0.098 | 1 | 1 |
| holes | (0, 0, 0.5) | 0.106 | 1 | 1 |
| holes | (0.381, 0.417, 0) | 0.117 | 2 | 1 |
| holes | (0.5, 0.5, 0.5) | 0.135 | 1 | 1 |
| holes | (0, 0.292, 0) | 0.218 | 2 | 1 |
| holes | (0.024, −0.208, 0.5) | 0.227 | 2 | 1 |
| holes | (0.321, −0.021, 0) | 0.249 | 2 | 1 |
| holes | (0.5, 0.5, 0.5) | 0.263 | 1 | 1 |
| electrons | (0.191, 0.271, 0) | 0.000 | 2 | 1 |
| electrons | (0.214, 0.292, 0.5) | 0.014 | 2 | 1 |
| electrons | (0.5, 0, 0) | 0.189 | 1 | 1 |
| electrons | (0.5, 0.5, 0.5) | 0.241 | 1 | 1 |

The highest valence band is 0.19 eV wide among the calculated points, and the lowest conduction band 0.12 eV.

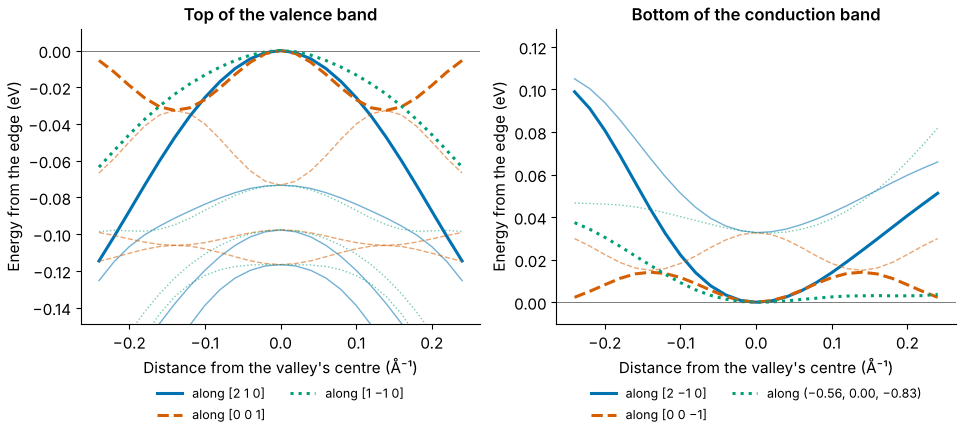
The interpolated bands of TlPd2Cl5 (S7) near each edge, in r²SCAN, along the three principal axes of that side's conductivity. Thick lines are the band at the edge, and thin ones any of the next three that come into view. The two panels have their own scales.

The band at the holes' edge, in eV from that edge, through k = (0, 0, 0):

| Distance (Å⁻¹) | Along [2 1 0] | Along [0 0 1] | Along [1 −1 0] |
| --- | --- | --- | --- |
| −0.24 | −0.1146 | −0.0054 | −0.0635 |
| −0.22 | −0.1013 | −0.0117 | −0.0545 |
| −0.20 | −0.0875 | −0.0190 | −0.0458 |
| −0.18 | −0.0736 | −0.0257 | −0.0376 |
| −0.16 | −0.0601 | −0.0306 | −0.0303 |
| −0.14 | −0.0474 | −0.0326 | −0.0238 |
| −0.12 | −0.0358 | −0.0312 | −0.0182 |
| −0.10 | −0.0256 | −0.0268 | −0.0133 |
| −0.08 | −0.0169 | −0.0203 | −0.0090 |
| −0.06 | −0.0098 | −0.0130 | −0.0054 |
| −0.04 | −0.0045 | −0.0064 | −0.0025 |
| −0.02 | −0.0012 | −0.0017 | −0.0007 |
| 0.00 | 0.0000 | 0.0000 | 0.0000 |
| 0.02 | −0.0012 | −0.0017 | −0.0007 |
| 0.04 | −0.0045 | −0.0064 | −0.0025 |
| 0.06 | −0.0098 | −0.0130 | −0.0054 |
| 0.08 | −0.0169 | −0.0203 | −0.0090 |
| 0.10 | −0.0256 | −0.0268 | −0.0133 |
| 0.12 | −0.0358 | −0.0312 | −0.0182 |
| 0.14 | −0.0474 | −0.0326 | −0.0238 |
| 0.16 | −0.0601 | −0.0306 | −0.0303 |
| 0.18 | −0.0736 | −0.0257 | −0.0376 |
| 0.20 | −0.0875 | −0.0190 | −0.0458 |
| 0.22 | −0.1013 | −0.0117 | −0.0545 |
| 0.24 | −0.1146 | −0.0054 | −0.0635 |

Its rise is its mean move away from the gap at ±0.04 Å⁻¹, and a parabola has m/mₑ = 3.81 eV Å² × k² over that rise. These masses are the fitted series' at this one point, and the next section's average over all the warm carriers. A rise that is smaller than the fit's miss of 3.3 meV gives only a rough one.

| Along | Rise (meV) | Mass (mₑ) |
| --- | --- | --- |
| [2 1 0] | 4.50 | 1.4 |
| [0 0 1] | 6.40 | 0.95 |
| [1 −1 0] | 2.50 | 2.4 |

The band at the electrons' edge, in eV from that edge, through k = (0.191, 0.271, 0):

| Distance (Å⁻¹) | Along [2 −1 0] | Along [0 0 −1] | Along (−0.56, 0.00, −0.83) |
| --- | --- | --- | --- |
| −0.24 | 0.0989 | 0.0023 | 0.0374 |
| −0.22 | 0.0911 | 0.0051 | 0.0343 |
| −0.20 | 0.0808 | 0.0082 | 0.0305 |
| −0.18 | 0.0690 | 0.0112 | 0.0263 |
| −0.16 | 0.0564 | 0.0133 | 0.0218 |
| −0.14 | 0.0439 | 0.0141 | 0.0174 |
| −0.12 | 0.0323 | 0.0135 | 0.0131 |
| −0.10 | 0.0222 | 0.0116 | 0.0092 |
| −0.08 | 0.0139 | 0.0088 | 0.0058 |
| −0.06 | 0.0077 | 0.0056 | 0.0032 |
| −0.04 | 0.0034 | 0.0027 | 0.0014 |
| −0.02 | 0.0008 | 0.0007 | 0.0003 |
| 0.00 | 0.0000 | 0.0000 | 0.0000 |
| 0.02 | 0.0006 | 0.0007 | 0.0001 |
| 0.04 | 0.0025 | 0.0027 | 0.0006 |
| 0.06 | 0.0054 | 0.0056 | 0.0013 |
| 0.08 | 0.0093 | 0.0088 | 0.0019 |
| 0.10 | 0.0139 | 0.0116 | 0.0025 |
| 0.12 | 0.0190 | 0.0135 | 0.0029 |
| 0.14 | 0.0243 | 0.0141 | 0.0030 |
| 0.16 | 0.0297 | 0.0133 | 0.0031 |
| 0.18 | 0.0352 | 0.0112 | 0.0030 |
| 0.20 | 0.0407 | 0.0082 | 0.0030 |
| 0.22 | 0.0460 | 0.0051 | 0.0031 |
| 0.24 | 0.0512 | 0.0023 | 0.0037 |

Its rises and masses are found in the same way. A rise that is smaller than the fit's miss gives only a rough mass.

| Along | Rise (meV) | Mass (mₑ) |
| --- | --- | --- |
| [2 −1 0] | 2.95 | 2.1 |
| [0 0 −1] | 2.70 | 2.3 |
| (−0.56, 0.00, −0.83) | 1.00 | 6.1 |

### Effective masses

The mass that counts for conduction averages over every valley and band that the carriers occupy. With one time τ between collisions, σ = ne²τ/m, so the calculated σ/τ and n give the tensor 1/m without any knowledge of τ.

For holes at 300 K, BoltzTraP2 returned these densities and conductivities, with σ/τ in 10¹⁶ S/(m s):

| Fermi level into the band (eV) | Holes per cm³ | xx | xy | xz | yy | yz | zz |
| --- | --- | --- | --- | --- | --- | --- | --- |
| −0.240 | 1.05×10¹⁶ | 0.0085 | 0.0000 | 0.0026 | 0.0066 | 0.0000 | 0.0093 |
| −0.220 | 2.27×10¹⁶ | 0.0184 | 0.0000 | 0.0056 | 0.0143 | 0.0000 | 0.0201 |
| −0.200 | 4.93×10¹⁶ | 0.0399 | 0.0000 | 0.0121 | 0.0310 | 0.0000 | 0.0435 |
| −0.180 | 1.07×10¹⁷ | 0.0865 | 0.0000 | 0.0262 | 0.0672 | 0.0000 | 0.0942 |
| −0.160 | 2.32×10¹⁷ | 0.1875 | 0.0000 | 0.0569 | 0.1457 | 0.0000 | 0.2042 |
| −0.140 | 5.02×10¹⁷ | 0.4062 | 0.0000 | 0.1232 | 0.3154 | 0.0000 | 0.4422 |
| −0.120 | 1.09×10¹⁸ | 0.8793 | 0.0000 | 0.2666 | 0.6820 | 0.0000 | 0.9569 |
| −0.100 | 2.35×10¹⁸ | 1.9005 | 0.0000 | 0.5757 | 1.4704 | 0.0000 | 2.0665 |
| −0.080 | 5.07×10¹⁸ | 4.0943 | 0.0000 | 1.2383 | 3.1508 | 0.0000 | 4.4438 |
| −0.060 | 1.09×10¹⁹ | 8.7605 | 0.0000 | 2.6406 | 6.6659 | 0.0000 | 9.4707 |
| −0.040 | 2.30×10¹⁹ | 18.4898 | 0.0000 | 5.5339 | 13.7482 | 0.0000 | 19.8257 |
| −0.020 | 4.77×10¹⁹ | 38.0482 | 0.0000 | 11.2264 | 27.0598 | 0.0000 | 40.1335 |
| 0.000 | 9.56×10¹⁹ | 75.1221 | 0.0000 | 21.5728 | 49.4080 | 0.0000 | 76.8379 |

Between those rows, the 1.0×10¹⁷ holes per cm³ of a net doping of 10¹⁷ have this σ/τ, in the same unit:

```
    0.080964     0.000000     0.024559
    0.000000     0.062922     0.000000
    0.024559     0.000000     0.088172
```

Dividing by ne²/mₑ = 0.2818, also in that unit, gives 1/m in 1/mₑ:

```
    0.28731     0.00000     0.08715
    0.00000     0.22329     0.00000
    0.08715     0.00000     0.31289
```

Its principal masses are 2.6 along [−2 −1 0], 4.5 along [0 0 −1] and 4.7 along [−1 1 0]. The conductivity mass of grains side by side is their harmonic mean, 3.64 mₑ. The Fermi level lies 0.182 eV from the edge, inside the gap, where one parabolic band of free electrons would hold 2.22×10¹⁶ per cm³. The density-of-states mass is therefore (1.00×10¹⁷/2.22×10¹⁶)^(2/3) = 2.73 mₑ.

With four different tenths of the k-points left out of the fit, though never the two at the edges, the conductivity mass is 3.659, 3.786, 3.730 and 3.635. Its largest change, 0.14 mₑ, is taken as the error from the sampling.

For electrons at 300 K, BoltzTraP2 returned these densities and conductivities, with σ/τ in 10¹⁶ S/(m s):

| Fermi level into the band (eV) | Electrons per cm³ | xx | xy | xz | yy | yz | zz |
| --- | --- | --- | --- | --- | --- | --- | --- |
| −0.292 | 1.02×10¹⁶ | 0.0035 | 0.0000 | −0.0009 | 0.0031 | 0.0000 | 0.0027 |
| −0.272 | 2.21×10¹⁶ | 0.0075 | 0.0000 | −0.0020 | 0.0067 | 0.0000 | 0.0058 |
| −0.252 | 4.79×10¹⁶ | 0.0162 | 0.0000 | −0.0044 | 0.0145 | 0.0000 | 0.0126 |
| −0.232 | 1.04×10¹⁷ | 0.0352 | 0.0000 | −0.0095 | 0.0314 | 0.0000 | 0.0274 |
| −0.212 | 2.25×10¹⁷ | 0.0762 | 0.0000 | −0.0206 | 0.0680 | 0.0000 | 0.0594 |
| −0.192 | 4.88×10¹⁷ | 0.1652 | 0.0000 | −0.0447 | 0.1474 | 0.0000 | 0.1288 |
| −0.172 | 1.06×10¹⁸ | 0.3579 | 0.0000 | −0.0968 | 0.3194 | 0.0000 | 0.2790 |
| −0.152 | 2.29×10¹⁸ | 0.7753 | 0.0000 | −0.2096 | 0.6916 | 0.0000 | 0.6043 |
| −0.132 | 4.96×10¹⁸ | 1.6777 | 0.0000 | −0.4535 | 1.4961 | 0.0000 | 1.3079 |
| −0.112 | 1.07×10¹⁹ | 3.6235 | 0.0000 | −0.9789 | 3.2286 | 0.0000 | 2.8252 |
| −0.092 | 2.32×10¹⁹ | 7.7934 | 0.0000 | −2.1029 | 6.9313 | 0.0000 | 6.0783 |
| −0.072 | 4.97×10¹⁹ | 16.6141 | 0.0000 | −4.4721 | 14.7196 | 0.0000 | 12.9666 |

Between those rows, the 1.0×10¹⁷ electrons per cm³ of a net doping of 10¹⁷ have this σ/τ, in the same unit:

```
    0.033841     0.000000    -0.009151
    0.000000     0.030200     0.000000
   -0.009151     0.000000     0.026378
```

Dividing by ne²/mₑ = 0.2818, also in that unit, gives 1/m in 1/mₑ:

```
    0.12009     0.00000    -0.03247
    0.00000     0.10717     0.00000
   -0.03247     0.00000     0.09361
```

Its principal masses are 7.0 along [−2 1 0], 9.3 along [0 0 −1] and 14 along (0.56, 0.00, 0.83). The conductivity mass of grains side by side is their harmonic mean, 9.35 mₑ. The Fermi level lies 0.233 eV from the edge, inside the gap, where one parabolic band of free electrons would hold 3.11×10¹⁵ per cm³. The density-of-states mass is therefore (1.00×10¹⁷/3.11×10¹⁵)^(2/3) = 10.1 mₑ.

With four different tenths of the k-points left out of the fit, though never the two at the edges, the conductivity mass is 9.621, 9.332, 10.09 and 9.669. Its largest change, 0.74 mₑ, is taken as the error from the sampling. BoltzTraP2's four fits and sums, for both carriers, took 16 s on 4 CPUs (AMD EPYC).

Hotter carriers reach further from the edge, where a band is no longer a parabola and other valleys begin:

| Carriers | T (K) | Lightest | Middle | Heaviest | Conductivity mass | Density-of-states mass |
| --- | --- | --- | --- | --- | --- | --- |
| holes | 300 | 2.58 | 4.48 | 4.72 | 3.64 | 2.73 |
| holes | 600 | 4.71 | 7.81 | 12.6 | 7.15 | 4.16 |
| holes | 900 | 6.54 | 11.0 | 20.5 | 10.3 | 4.91 |
| electrons | 300 | 7.05 | 9.33 | 13.9 | 9.35 | 10.1 |
| electrons | 600 | 12.8 | 18.6 | 22.5 | 17.0 | 8.78 |
| electrons | 900 | 16.6 | 24.3 | 26.9 | 21.7 | 7.34 |

### The undoped crystal

A band holds carriers as N = 2(m kT/2πħ²)^(3/2) levels at its edge would, with m the density-of-states mass above. Heat then excites nᵢ = √(N_c N_v) exp(−E_g/2kT) of each kind. The gap is 1.220 + 1.422 = 2.642 eV, with the correction from the dielectric-dependent hybrid of r²SCAN, and is kept at its value for atoms at rest. Hybrids differ in how much exact exchange they mix in, and so in the gap. In the calculation of this polymorph's optics, HSE06 widens it by 2.273 − 1.216 = 1.057 eV. That would multiply nᵢ at 300 K by exp((1.422 − 1.057) eV/2kT), which is about 1200, and shows how uncertain nᵢ is.

| T (K) | N_c (per cm³) | N_v (per cm³) | E_g/2kT | nᵢ (per cm³) | Fermi level above the valence top (eV) |
| --- | --- | --- | --- | --- | --- |
| 300 | 8.06×10²⁰ | 1.13×10²⁰ | 51.09 | 0.0196 | 1.295 |
| 600 | 1.85×10²¹ | 6.02×10²⁰ | 25.54 | 8.49×10⁹ | 1.292 |
| 900 | 2.59×10²¹ | 1.42×10²¹ | 17.03 | 7.70×10¹³ | 1.297 |

### Limits

A mass's error bar is its largest change when a tenth of the k-points is left out of the fit. That covers the sampling alone, and not the functional or the model. Two of the holes' bands meet within 0.1 eV of the edge. The series rounds such a crossing, which can move the mass by more than its error bar. Two of the electrons' bands meet within 0.1 eV of the edge. The series rounds such a crossing, which can move the mass by more than its error bar. Spin–orbit coupling is left out of S7, though heavy elements make up much of a band edge in the run that relaxed the cell, so that side's mass is uncertain. No Boltzmann mobility is given for holes. The holes' conductivity mass is over 3 electron masses, so they would go only about an atomic spacing between collisions, and band transport doesn't describe them. No Boltzmann mobility is given for electrons. The electrons' conductivity mass is over 3 electron masses, so they would go only about an atomic spacing between collisions, and band transport doesn't describe them. Whether the crystal can be doped is a question for its defects.

## Thermoelectric transport in TlPd2Cl5 (S7)

The bands are VASP's, in r²SCAN, with a Hubbard U where the polymorph has one.

The values are those of state S7, which stands for the polymorph. The bands, and any rates of scattering, are those of the calculation of the carriers.

### From the bands alone

The Seebeck coefficient S is the mean entropy that a carrier takes with it, over its charge. It depends on how the time between collisions changes with energy, and not on its size, so with few carriers, all of one kind, the bands nearly settle it. Rigid bands are filled to each doping. Two simple models show how much it hangs on the scattering: one time for all carriers, and a rate in proportion to the density of states, as sound waves give. σ/τ is the conductivity for each second of that one time. A mean S is tr(σS)/tr σ, in which each direction counts by its conductivity, so off-diagonal terms can put it outside the three entries shown. The second model's rate can turn the sign of S, which is that model's doing and no prediction. Where heat excites about as many carriers as the doping gives, electrons and holes cancel in S, which then hangs on the gap and on the ratio of their times.

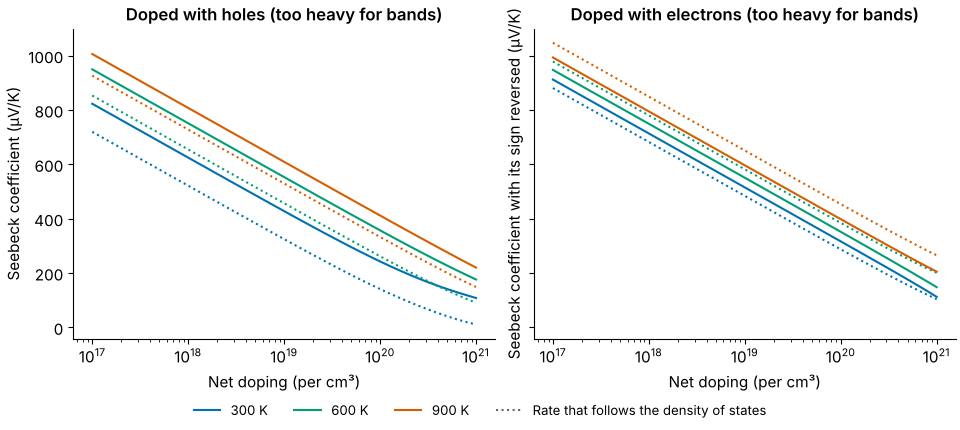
The Seebeck coefficient of TlPd2Cl5 (S7) from its bands alone, for grains side by side. Solid lines give every carrier the same time between collisions, and dotted ones a rate of scattering in proportion to the density of states. Where the carriers are too heavy for bands, the values are only formal.

With holes, which are too heavy for band transport, so that these are formal values, BoltzTraP2's sums give the following, with S in μV/K:

| T (K) | Net doping per cm³ | Fermi level into the band (eV) | S xx | S yy | S zz | Mean S | Mean S in the second model | σ/τ (S/(m s)) |
| --- | --- | --- | --- | --- | --- | --- | --- | --- |
| 300 | 10¹⁷ | −0.182 | +873 | +775 | +816 | +823 | +720 | 7.74×10¹⁴ |
| 300 | 3×10¹⁷ | −0.153 | +779 | +680 | +722 | +728 | +625 | 2.32×10¹⁵ |
| 300 | 10¹⁸ | −0.122 | +675 | +577 | +618 | +625 | +521 | 7.73×10¹⁵ |
| 300 | 3×10¹⁸ | −0.094 | +581 | +482 | +524 | +531 | +427 | 2.31×10¹⁶ |
| 300 | 10¹⁹ | −0.062 | +478 | +380 | +421 | +428 | +325 | 7.65×10¹⁶ |
| 300 | 3×10¹⁹ | −0.033 | +386 | +288 | +328 | +337 | +234 | 2.24×10¹⁷ |
| 300 | 10²⁰ | +0.001 | +292 | +194 | +231 | +243 | +141 | 6.99×10¹⁷ |
| 300 | 3×10²⁰ | +0.037 | +216 | +122 | +152 | +169 | +69 | 1.81×10¹⁸ |
| 300 | 10²¹ | +0.084 | +143 | +74 | +81 | +108 | +11 | 4.45×10¹⁸ |
| 600 | 10¹⁷ | −0.450 | +980 | +914 | +935 | +950 | +853 | 3.94×10¹⁴ |
| 600 | 3×10¹⁷ | −0.393 | +885 | +820 | +840 | +855 | +759 | 1.18×10¹⁵ |
| 600 | 10¹⁸ | −0.331 | +782 | +716 | +737 | +751 | +655 | 3.94×10¹⁵ |
| 600 | 3×10¹⁸ | −0.274 | +687 | +621 | +642 | +657 | +560 | 1.18×10¹⁶ |
| 600 | 10¹⁹ | −0.212 | +583 | +518 | +538 | +553 | +457 | 3.93×10¹⁶ |
| 600 | 3×10¹⁹ | −0.155 | +489 | +424 | +444 | +459 | +363 | 1.17×10¹⁷ |
| 600 | 10²⁰ | −0.091 | +386 | +323 | +342 | +357 | +262 | 3.83×10¹⁷ |
| 600 | 3×10²⁰ | −0.031 | +294 | +236 | +252 | +267 | +174 | 1.09×10¹⁸ |
| 600 | 10²¹ | +0.040 | +195 | +154 | +163 | +176 | +91 | 3.14×10¹⁸ |
| 900 | 10¹⁷ | −0.741 | +1017 | +988 | +1002 | +1006 | +926 | 2.75×10¹⁴ |
| 900 | 3×10¹⁷ | −0.656 | +922 | +893 | +908 | +911 | +832 | 8.24×10¹⁴ |
| 900 | 10¹⁸ | −0.563 | +819 | +790 | +804 | +808 | +728 | 2.75×10¹⁵ |
| 900 | 3×10¹⁸ | −0.478 | +724 | +695 | +709 | +713 | +633 | 8.24×10¹⁵ |
| 900 | 10¹⁹ | −0.384 | +620 | +591 | +606 | +609 | +530 | 2.74×10¹⁶ |
| 900 | 3×10¹⁹ | −0.299 | +526 | +497 | +511 | +515 | +435 | 8.20×10¹⁶ |
| 900 | 10²⁰ | −0.204 | +422 | +394 | +408 | +412 | +333 | 2.71×10¹⁷ |
| 900 | 3×10²⁰ | −0.117 | +328 | +303 | +316 | +319 | +242 | 7.92×10¹⁷ |
| 900 | 10²¹ | −0.016 | +225 | +209 | +220 | +220 | +149 | 2.43×10¹⁸ |

With four different tenths of the k-points left out of the fit, the mean S at 300 K and 10¹⁹ holes per cm³ is +427.1, +431.4, +427.7 and +427.1.

With electrons, which are too heavy for band transport, so that these are formal values, BoltzTraP2's sums give the following, with S in μV/K:

| T (K) | Net doping per cm³ | Fermi level into the band (eV) | S xx | S yy | S zz | Mean S | Mean S in the second model | σ/τ (S/(m s)) |
| --- | --- | --- | --- | --- | --- | --- | --- | --- |
| 300 | 10¹⁷ | −0.233 | −917 | −897 | −927 | −912 | −881 | 3.01×10¹⁴ |
| 300 | 3×10¹⁷ | −0.204 | −822 | −802 | −832 | −817 | −786 | 9.04×10¹⁴ |
| 300 | 10¹⁸ | −0.173 | −719 | −699 | −729 | −714 | −682 | 3.01×10¹⁵ |
| 300 | 3×10¹⁸ | −0.145 | −624 | −604 | −634 | −619 | −588 | 9.03×10¹⁵ |
| 300 | 10¹⁹ | −0.113 | −520 | −500 | −530 | −515 | −484 | 3.01×10¹⁶ |
| 300 | 3×10¹⁹ | −0.085 | −425 | −405 | −435 | −421 | −390 | 8.96×10¹⁶ |
| 300 | 10²⁰ | −0.053 | −321 | −302 | −331 | −317 | −287 | 2.93×10¹⁷ |
| 300 | 3×10²⁰ | −0.023 | −225 | −206 | −236 | −221 | −196 | 8.29×10¹⁷ |
| 300 | 10²¹ | +0.016 | −113 | −99 | −128 | −112 | −104 | 2.27×10¹⁸ |
| 600 | 10¹⁷ | −0.508 | −939 | −939 | −969 | −948 | −979 | 1.66×10¹⁴ |
| 600 | 3×10¹⁷ | −0.451 | −844 | −845 | −874 | −853 | −884 | 4.97×10¹⁴ |
| 600 | 10¹⁸ | −0.389 | −740 | −741 | −771 | −749 | −780 | 1.66×10¹⁵ |
| 600 | 3×10¹⁸ | −0.332 | −646 | −646 | −676 | −655 | −686 | 4.96×10¹⁵ |
| 600 | 10¹⁹ | −0.270 | −542 | −543 | −572 | −551 | −582 | 1.65×10¹⁶ |
| 600 | 3×10¹⁹ | −0.213 | −447 | −448 | −477 | −456 | −488 | 4.94×10¹⁶ |
| 600 | 10²⁰ | −0.149 | −342 | −344 | −374 | −352 | −385 | 1.62×10¹⁷ |
| 600 | 3×10²⁰ | −0.090 | −245 | −248 | −278 | −256 | −293 | 4.68×10¹⁷ |
| 600 | 10²¹ | −0.018 | −133 | −141 | −174 | −148 | −201 | 1.35×10¹⁸ |
| 900 | 10¹⁷ | −0.788 | −964 | −993 | −1025 | −993 | −1048 | 1.30×10¹⁴ |
| 900 | 3×10¹⁷ | −0.703 | −869 | −899 | −931 | −899 | −953 | 3.90×10¹⁴ |
| 900 | 10¹⁸ | −0.610 | −765 | −795 | −827 | −795 | −849 | 1.30×10¹⁵ |
| 900 | 3×10¹⁸ | −0.524 | −671 | −700 | −732 | −700 | −755 | 3.90×10¹⁵ |
| 900 | 10¹⁹ | −0.431 | −567 | −596 | −628 | −597 | −651 | 1.30×10¹⁶ |
| 900 | 3×10¹⁹ | −0.345 | −472 | −502 | −534 | −502 | −557 | 3.88×10¹⁶ |
| 900 | 10²⁰ | −0.251 | −368 | −399 | −431 | −398 | −454 | 1.28×10¹⁷ |
| 900 | 3×10²⁰ | −0.162 | −272 | −305 | −337 | −305 | −361 | 3.75×10¹⁷ |
| 900 | 10²¹ | −0.057 | −166 | −209 | −240 | −205 | −265 | 1.15×10¹⁸ |

With four different tenths of the k-points left out of the fit, the mean S at 300 K and 10¹⁹ electrons per cm³ is −516.1, −516.3, −515.8 and −516.0.

### Limits

The error bar on a Seebeck coefficient from the bands alone is its largest change when a tenth of the k-points is left out of the fit. That covers the sampling alone, and not the functional or the model. Two of the holes' bands meet within 0.1 eV of the edge. The series rounds such a crossing, which can move the mass by more than its error bar. Two of the electrons' bands meet within 0.1 eV of the edge. The series rounds such a crossing, which can move the mass by more than its error bar. Spin–orbit coupling is left out of S7, though heavy elements make up much of a band edge in the run that relaxed the cell, so that side's mass is uncertain. No power factor is given for holes. The holes' conductivity mass is over 3 electron masses, so they would go only about an atomic spacing between collisions, and band transport doesn't describe them. No power factor is given for electrons. The electrons' conductivity mass is over 3 electron masses, so they would go only about an atomic spacing between collisions, and band transport doesn't describe them. The holes are so heavy that they may hop, and the Seebeck coefficient of a band then doesn't apply. The electrons are so heavy that they may hop, and the Seebeck coefficient of a band then doesn't apply. The bands are taken as rigid, and as they are at 0 K. Whether the crystal can be doped so far, or survives these temperatures, isn't decided here.
